# Simulated properties of Si3SnHgSe9, polymorph F2

The nominal charges in Si3SnHgSe9 are Si +4, Sn +4, Hg +2 and Se -2. A structure search gave the polymorphs and their orderings their names. “The learned potential” is the interatomic potential of that search. Our DFT code, like VASP, is a plane-wave DFT code. These logs supplement a report on the compound, whose other calculations supply the inputs that aren't derived here.

F2-1, one ordering of polymorph F2, as relaxed in r²SCAN+rVV10 with no U, in fractional coordinates:
P1; a 6.701, b 6.744, c 19.618, α 84.2, β 80.5, γ 60.3
Si 0.111 0.488 0.064
Si 0.112 0.825 0.404
Si 0.802 0.836 0.309
Si 0.352 0.511 0.554
Si 0.790 0.828 0.969
Si 0.566 0.834 0.816
Sn 0.893 0.166 0.820
Sn 0.025 0.173 0.551
Hg 0.174 0.238 0.241
Hg 0.727 0.205 0.130
Se 0.350 0.572 0.105
Se 0.146 0.148 0.108
Se 0.739 0.798 0.088
Se 0.769 0.823 0.428
Se 0.340 0.194 0.603
Se 0.425 0.500 0.437
Se 0.168 0.803 0.285
Se 0.758 0.579 0.261
Se 0.557 0.191 0.269
Se 0.102 0.160 0.420
Se 0.642 0.510 0.603
Se 0.013 0.811 0.601
Se 0.479 0.833 0.933
Se 0.802 0.161 0.951
Se 0.130 0.499 0.945
Se 0.587 0.141 0.763
Se 0.906 0.528 0.772
Se 0.278 0.823 0.771
Si has 4 Se at 2.22–2.33 Å; Sn has 4 Se at 2.54–2.57 Å; Hg has 4 Se at 2.58–2.99 Å.
By those neighbours, the Si polyhedra share corners and edges with one another and form isolated groups; no two Sn share an anion; the Hg polyhedra share corners with one another and form chains. All the bonds between cations and anions together form sheets.

F2-5, an ordering of polymorph F2, as partly relaxed in r²SCAN+rVV10 with no U, in fractional coordinates:
P1; a 6.687, b 11.943, c 19.768, α 100.3, β 94.8, γ 90.7
Si 0.929 0.414 0.937
Si 0.414 0.245 0.599
Si 0.602 0.448 0.693
Si 0.302 0.117 0.033
Si 0.486 0.308 0.184
Si 0.428 0.913 0.935
Si 0.901 0.747 0.591
Si 0.090 0.948 0.690
Si 0.027 0.552 0.447
Si 0.798 0.617 0.033
Si 0.982 0.808 0.184
Si 0.532 0.704 0.448
Sn 0.546 0.034 0.447
Sn 0.990 0.138 0.181
Sn 0.051 0.222 0.446
Sn 0.485 0.638 0.181
Hg 0.044 0.293 0.759
Hg 0.868 0.075 0.870
Hg 0.536 0.792 0.757
Hg 0.365 0.576 0.868
Se 0.704 0.272 0.899
Se 0.228 0.379 0.890
Se 0.293 0.083 0.914
Se 0.579 0.398 0.574
Se 0.877 0.032 0.391
Se 0.561 0.073 0.577
Se 0.462 0.283 0.717
Se 0.905 0.490 0.745
Se 0.884 0.091 0.732
Se 0.075 0.247 0.577
Se 0.872 0.382 0.396
Se 0.387 0.195 0.395
Se 0.469 0.289 0.068
Se 0.970 0.117 0.050
Se 0.976 0.465 0.056
Se 0.196 0.318 0.238
Se 0.645 0.164 0.228
Se 0.657 0.474 0.230
Se 0.201 0.773 0.898
Se 0.725 0.878 0.888
Se 0.792 0.583 0.914
Se 0.059 0.906 0.571
Se 0.332 0.545 0.401
Se 0.060 0.579 0.564
Se 0.948 0.780 0.709
Se 0.394 0.987 0.743
Se 0.385 0.588 0.729
Se 0.560 0.736 0.566
Se 0.374 0.840 0.397
Se 0.838 0.687 0.403
Se 0.963 0.790 0.067
Se 0.467 0.616 0.050
Se 0.479 0.964 0.054
Se 0.694 0.817 0.238
Se 0.138 0.663 0.227
Se 0.161 0.972 0.229
Si has 4 Se at 2.21–2.33 Å; Sn has 4 Se at 2.53–2.58 Å; Hg has 4 Se at 2.57–2.98 Å.
By those neighbours, the Si polyhedra share corners and edges with one another and form isolated groups and chains; the Sn polyhedra share corners with one another and form isolated groups and chains; the Hg polyhedra share corners with one another and form chains. All the bonds between cations and anions together form sheets.

A calculation below may use another cell or other axes, or relax the structure again.

## Charges and bonding of Si3SnHgSe9 in polymorph F2

Values are for ordering F2-1 (P1) alone. It stands for 92% of this polymorph's weight at 300 K, which includes any orderings that have no DFT of their own.

Bader's analysis divides space at the surfaces across which the electron density has no gradient, so that each nucleus has a basin. The basins were found in the density of all electrons, rebuilt from the projector-augmented waves, with the weights of Yu and Trinkle in critic2. The smooth valence density was then added up in them, since a grid can't resolve the cusps at the nuclei.

The cell has 28 atoms, and these vectors in Å, which fix the axes x, y and z and all fractional coordinates: a₁ = (6.7008, 0.0037, 0.0251); a₂ = (3.3425, 5.8576, -0.0004); a₃ = (3.3969, -0.4038, 19.3588). The density is that of r²SCAN+rVV10 in VASP at 600 eV, on a 3×3×1 mesh of k-points, and is tabulated on a grid of 96×100×288 points.

```
       N       E                     dE             d eps       ncg     rms          rms(c)
DAV:   1    -0.465095468043E+03   -0.46510E+03   -0.50375E+00  2208   0.122E+01    0.415E+00
DAV:   2    -0.465007397682E+03    0.88070E-01   -0.46143E-01  2456   0.538E+00    0.298E+00
DAV:   3    -0.465008181471E+03   -0.78379E-03   -0.18053E-01  2424   0.185E+00    0.963E-01
DAV:   4    -0.465007303733E+03    0.87774E-03   -0.24441E-02  2368   0.102E+00    0.374E-01
DAV:   5    -0.465007487465E+03   -0.18373E-03   -0.34143E-03  2280   0.241E-01    0.137E-01
DAV:   6    -0.465007291405E+03    0.19606E-03   -0.67731E-04  2384   0.203E-01    0.460E-02
DAV:   7    -0.465007260726E+03    0.30679E-04   -0.11149E-04  1752   0.444E-02    0.266E-02
DAV:   8    -0.465007232794E+03    0.27932E-04   -0.10435E-05  1144   0.344E-02    0.884E-03
DAV:   9    -0.465007235704E+03   -0.29103E-05   -0.40090E-06   960   0.442E-02
   1 F= -.46500724E+03 E0= -.46500724E+03  d E =-.130446E-13
```

This is critic2's table, with the atoms in order of atomic number. Volumes are in bohr³, each of 0.14818 Å³. The last column has the valence electrons in each basin, and the columns cp, ncp and mult, which label the sites, aren't used. Nor are Pop and Lap, the sums of the whole density and its Laplacian, which the cusps spoil.

```
* Integrated atomic properties
# Integrable properties 1 to 4
# Id   cp   ncp   Name  Z   mult     Volume            Pop             Lap          electrons
  1    1    1      Si   14  --   6.09158859E+01  1.17449174E+01  8.20696878E-02  1.92496898E+00
  2    2    2      Si   14  --   5.95950205E+01  1.16718372E+01  8.29123886E+00  1.91728245E+00
  3    3    3      Si   14  --   6.10451531E+01  1.18241491E+01 -6.36800203E-01  1.90848792E+00
  4    4    4      Si   14  --   6.24137425E+01  1.19785157E+01 -4.78297530E-01  1.92382159E+00
  5    5    5      Si   14  --   6.18205036E+01  1.23016390E+01 -3.17070871E+00  1.94053931E+00
  6    6    6      Si   14  --   6.19001639E+01  1.19814272E+01 -8.93198932E-01  1.92164604E+00
  7    7    7      Se   34  --   2.21962219E+02  3.43935863E+01  1.79891591E+00  6.82809508E+00
  8    8    8      Se   34  --   2.01182577E+02  3.46409085E+01 -2.45565349E+00  6.71027778E+00
  9    9    9      Se   34  --   2.03804727E+02  3.43645135E+01  4.66879861E+00  6.95848776E+00
  10   10   10     Se   34  --   2.41440581E+02  3.39423314E+01 -1.23832938E+00  7.03934721E+00
  11   11   11     Se   34  --   2.44058873E+02  3.38504827E+01 -2.85568763E+00  6.82982659E+00
  12   12   12     Se   34  --   2.33394358E+02  3.68504546E+01  3.67801692E+00  7.04110772E+00
  13   13   13     Se   34  --   2.08827645E+02  3.38834900E+01  3.18726769E-01  6.99286295E+00
  14   14   14     Se   34  --   2.20756795E+02  3.79315084E+01  6.05576517E-01  6.82991153E+00
  15   15   15     Se   34  --   1.99750495E+02  3.33129046E+01 -2.23712482E+00  6.69814980E+00
  16   16   16     Se   34  --   2.30770344E+02  4.93903870E+01 -5.88414044E+00  6.83393059E+00
  17   17   17     Se   34  --   2.43775101E+02  3.33319499E+01 -6.66852299E-01  6.82233200E+00
  18   18   18     Se   34  --   2.39511264E+02  5.48909843E+01 -7.87392804E-01  6.84021722E+00
  19   19   19     Se   34  --   2.33392235E+02  3.42670738E+01  1.93272682E-02  7.03473855E+00
  20   20   20     Se   34  --   2.31256322E+02  3.37532076E+01  9.69346968E-01  6.83456141E+00
  21   21   21     Se   34  --   2.41286790E+02  4.04958242E+01  1.92021558E+00  7.03436541E+00
  22   22   22     Se   34  --   2.42685805E+02  3.49446752E+01 -1.49183657E+00  6.83570073E+00
  23   23   23     Se   34  --   2.41724980E+02  3.39293718E+01  1.34594908E+00  6.81965680E+00
  24   24   24     Se   34  --   2.45502773E+02  3.49357455E+01  2.84458587E-01  6.83724181E+00
  25   25   25     Sn   50  --   1.46664270E+02  4.75324594E+01  1.17649747E+00  1.27549809E+01
  26   26   26     Sn   50  --   1.47155871E+02  4.70349243E+01 -1.54026216E+00  1.27540306E+01
  27   27   27     Hg   80  --   1.66387074E+02  7.51491346E+01  2.11418366E+00  1.95645015E+01
  28   28   28     Hg   80  --   1.69490983E+02  7.34047375E+01 -2.93703692E+00  1.95689296E+01
------------------------------------------------------------------------------------------------
  Sum                            5.12247255E+03  9.77733141E+02  2.06190620E-12  2.00000000E+02
```

critic2 took 10.3 s, reading the grids included, with 16 threads (AMD EPYC).

The basins hold 200.000 of the cell's 200 valence electrons, and fill 759.07 of its 759.07 Å³. An atom's charge is the valence count that the calculation gives it, less the electrons N in its basin. Its radius is that of a sphere of the basin's volume.

| Site | Atoms | Fractional position | Valence | N | Charge (e) | Volume (Å³) | Radius (Å) |
| --- | --- | --- | --- | --- | --- | --- | --- |
| Si1 | 1 | 0.825 0.512 0.064 | 4 | 1.925 | +2.075 | 9.03 | 1.29 |
| Si2 | 1 | 0.484 0.175 0.404 | 4 | 1.917 | +2.083 | 8.83 | 1.28 |
| Si3 | 1 | 0.889 0.164 0.309 | 4 | 1.909 | +2.091 | 9.05 | 1.29 |
| Si4 | 1 | 0.093 0.489 0.554 | 4 | 1.924 | +2.076 | 9.25 | 1.30 |
| Si5 | 1 | 0.241 0.172 0.969 | 4 | 1.940 | +2.059 | 9.16 | 1.30 |
| Si6 | 1 | 0.618 0.166 0.816 | 4 | 1.922 | +2.078 | 9.17 | 1.30 |
| Sn1 | 1 | 0.287 0.834 0.820 | 14 | 12.755 | +1.245 | 21.73 | 1.73 |
| Sn2 | 1 | 0.424 0.827 0.551 | 14 | 12.754 | +1.246 | 21.81 | 1.73 |
| Hg1 | 1 | 0.586 0.762 0.241 | 20 | 19.564 | +0.436 | 24.66 | 1.81 |
| Hg2 | 1 | 0.143 0.795 0.130 | 20 | 19.569 | +0.431 | 25.12 | 1.82 |
| Se1 | 1 | 0.545 0.428 0.105 | 6 | 6.828 | -0.828 | 32.89 | 1.99 |
| Se2 | 1 | 0.746 0.852 0.108 | 6 | 6.710 | -0.710 | 29.81 | 1.92 |
| Se3 | 1 | 0.173 0.202 0.088 | 6 | 6.958 | -0.958 | 30.20 | 1.93 |
| Se4 | 1 | 0.802 0.177 0.428 | 6 | 7.039 | -1.039 | 35.78 | 2.04 |
| Se5 | 1 | 0.056 0.806 0.603 | 6 | 6.830 | -0.830 | 36.17 | 2.05 |
| Se6 | 1 | 0.138 0.500 0.437 | 6 | 7.041 | -1.041 | 34.59 | 2.02 |
| Se7 | 1 | 0.546 0.197 0.285 | 6 | 6.993 | -0.993 | 30.95 | 1.95 |
| Se8 | 1 | 0.981 0.421 0.261 | 6 | 6.830 | -0.830 | 32.71 | 1.98 |
| Se9 | 1 | 0.174 0.809 0.269 | 6 | 6.698 | -0.698 | 29.60 | 1.92 |
| Se10 | 1 | 0.478 0.840 0.420 | 6 | 6.834 | -0.834 | 34.20 | 2.01 |
| Se11 | 1 | 0.755 0.490 0.603 | 6 | 6.822 | -0.822 | 36.12 | 2.05 |
| Se12 | 1 | 0.386 0.189 0.601 | 6 | 6.840 | -0.840 | 35.49 | 2.04 |
| Se13 | 1 | 0.588 0.167 0.933 | 6 | 7.035 | -1.035 | 34.59 | 2.02 |
| Se14 | 1 | 0.247 0.839 0.951 | 6 | 6.835 | -0.835 | 34.27 | 2.01 |
| Se15 | 1 | 0.925 0.501 0.945 | 6 | 7.034 | -1.034 | 35.76 | 2.04 |
| Se16 | 1 | 0.650 0.859 0.763 | 6 | 6.836 | -0.836 | 35.96 | 2.05 |
| Se17 | 1 | 0.321 0.472 0.772 | 6 | 6.820 | -0.820 | 35.82 | 2.04 |
| Se18 | 1 | 0.951 0.177 0.771 | 6 | 6.837 | -0.837 | 36.38 | 2.06 |

For an error bar the charges were found again in r²SCAN with lighter settings: 500 eV, a 2×2×1 mesh, a grid of 80×80×240 points and no rVV10.

```
* Integrated atomic properties
# Integrable properties 1 to 4
# Id   cp   ncp   Name  Z   mult     Volume            Pop             Lap          electrons
  1    1    1      Si   14  --   6.09337159E+01  1.22376359E+01 -5.79982542E-01  1.92693642E+00
  2    2    2      Si   14  --   5.97406200E+01  1.25220202E+01 -8.64024413E+00  1.92451828E+00
  3    3    3      Si   14  --   6.10846531E+01  1.24898586E+01 -2.65455500E+00  1.91185003E+00
  4    4    4      Si   14  --   6.27454817E+01  1.18095956E+01 -3.27291751E+00  1.93414103E+00
  5    5    5      Si   14  --   6.20101128E+01  1.16281519E+01 -4.03895026E+00  1.95019705E+00
  6    6    6      Si   14  --   6.22570309E+01  1.17384076E+01 -1.42192440E+00  1.93220629E+00
  7    7    7      Se   34  --   2.21989804E+02  3.49117564E+01 -1.28962468E+01  6.83235398E+00
  8    8    8      Se   34  --   2.01038742E+02  3.57956414E+01  3.46915300E+00  6.71144139E+00
  9    9    9      Se   34  --   2.04002393E+02  4.68659900E+01  1.14446981E+01  6.96294401E+00
  10   10   10     Se   34  --   2.41484671E+02  3.54383930E+01  2.60098385E+00  7.03483230E+00
  11   11   11     Se   34  --   2.43860330E+02  3.33647789E+01  4.06050137E+00  6.82631621E+00
  12   12   12     Se   34  --   2.33357726E+02  5.12249965E+01  1.09932029E+01  7.03589336E+00
  13   13   13     Se   34  --   2.09148501E+02  3.33714167E+01  2.53445833E+01  6.99966354E+00
  14   14   14     Se   34  --   2.20717377E+02  3.32346830E+01 -7.80207437E+00  6.83251638E+00
  15   15   15     Se   34  --   1.99607706E+02  3.31045965E+01  1.62444332E+01  6.69825162E+00
  16   16   16     Se   34  --   2.30621490E+02  3.38226274E+01 -1.78584156E+00  6.82975463E+00
  17   17   17     Se   34  --   2.43771528E+02  3.32217938E+01  5.44489863E+00  6.82115269E+00
  18   18   18     Se   34  --   2.39404894E+02  4.74692921E+01 -2.93791949E+00  6.83781721E+00
  19   19   19     Se   34  --   2.33385496E+02  3.45488221E+01 -2.14807704E+00  7.02847106E+00
  20   20   20     Se   34  --   2.31139832E+02  3.86545121E+01  5.57741561E+00  6.83071494E+00
  21   21   21     Se   34  --   2.41282973E+02  3.97898545E+01  3.72693546E+00  7.02962911E+00
  22   22   22     Se   34  --   2.42497899E+02  3.46635898E+01 -1.68138027E-01  6.83230728E+00
  23   23   23     Se   34  --   2.41578404E+02  3.32679648E+01  3.11621622E+00  6.81741350E+00
  24   24   24     Se   34  --   2.45505667E+02  4.17347287E+01 -5.03395918E+00  6.83565469E+00
  25   25   25     Sn   50  --   1.46711777E+02  4.72767164E+01 -1.98780573E+00  1.27570994E+01
  26   26   26     Sn   50  --   1.47214099E+02  4.86407460E+01 -2.77850191E+00  1.27563251E+01
  27   27   27     Hg   80  --   1.66119122E+02  8.39612882E+01 -3.38944172E+01  1.95527763E+01
  28   28   28     Hg   80  --   1.69260509E+02  7.41242482E+01  1.85335021E-02  1.95568228E+01
------------------------------------------------------------------------------------------------
  Sum                            5.12247255E+03  1.00091411E+03  8.84693360E-12  2.00000001E+02
```

critic2 took 4.3 s, reading the grids included, with 16 threads (Intel(R) Xeon(R) Processor).

Then they were found with those settings in the hybrid HSE06.

```
       N       E                     dE             d eps       ncg     rms          rms(c)
DAV:   1    -0.138502205745E+03   -0.13850E+03   -0.37352E+00  1564   0.986E+00    0.134E+00
DAV:   2    -0.138558620977E+03   -0.56415E-01   -0.43254E-01  1912   0.384E+00    0.177E+00
DAV:   3    -0.138554405029E+03    0.42159E-02   -0.24417E-02  1692   0.127E+00    0.144E+00
DAV:   4    -0.138552183337E+03    0.22217E-02   -0.78982E-03  1396   0.450E-01    0.113E+00
DAV:   5    -0.138551881126E+03    0.30221E-03   -0.35377E-03   984   0.385E-01    0.862E-01
DAV:   6    -0.138551748077E+03    0.13305E-03   -0.64247E-04   692   0.462E-01    0.648E-01
DAV:   7    -0.138551755534E+03   -0.74567E-05   -0.13264E-03   684   0.366E-01    0.488E-01
DAV:   8    -0.138551790152E+03   -0.34618E-04   -0.67343E-04   588   0.508E-01    0.366E-01
DAV:   9    -0.138551844442E+03   -0.54290E-04   -0.71527E-04   588   0.361E-01    0.275E-01
DAV:  10    -0.138551906051E+03   -0.61609E-04   -0.63541E-04   564   0.511E-01    0.206E-01
DAV:  11    -0.138551970801E+03   -0.64750E-04   -0.61762E-04   564   0.339E-01    0.155E-01
DAV:  12    -0.138552028553E+03   -0.57751E-04   -0.52320E-04   540   0.476E-01    0.116E-01
DAV:  13    -0.138552082239E+03   -0.53686E-04   -0.48476E-04   540   0.303E-01    0.874E-02
DAV:  14    -0.138552125846E+03   -0.43608E-04   -0.39509E-04   528   0.420E-01
   1 F= -.13855213E+03 E0= -.13855213E+03  d E =-.630803E-66
```

```
* Integrated atomic properties
# Integrable properties 1 to 4
# Id   cp   ncp   Name  Z   mult     Volume            Pop             Lap          electrons
  1    1    1      Si   14  --   6.09066244E+01  1.22490016E+01 -4.46047413E-01  1.93847571E+00
  2    2    2      Si   14  --   5.97893399E+01  1.25349118E+01 -8.42801540E+00  1.93755128E+00
  3    3    3      Si   14  --   6.10688453E+01  1.25021512E+01 -2.44807532E+00  1.92426765E+00
  4    4    4      Si   14  --   6.27745019E+01  1.18225415E+01 -3.28746416E+00  1.94730441E+00
  5    5    5      Si   14  --   6.19793912E+01  1.16397772E+01 -4.39284342E+00  1.96201689E+00
  6    6    6      Si   14  --   6.23121643E+01  1.17514854E+01 -1.42549710E+00  1.94550799E+00
  7    7    7      Se   34  --   2.22481746E+02  3.49180044E+01 -1.24720881E+01  6.83819905E+00
  8    8    8      Se   34  --   2.01770291E+02  3.58088670E+01  2.56470449E+00  6.72406047E+00
  9    9    9      Se   34  --   2.04247272E+02  4.68663449E+01  1.33120175E+01  6.96286621E+00
  10   10   10     Se   34  --   2.41430779E+02  3.54297806E+01  1.95645297E+00  7.02630625E+00
  11   11   11     Se   34  --   2.44087544E+02  3.33656571E+01  3.81356183E+00  6.82706475E+00
  12   12   12     Se   34  --   2.33282940E+02  5.12182541E+01  1.15015499E+01  7.02927016E+00
  13   13   13     Se   34  --   2.09309230E+02  3.33698079E+01  2.47911009E+01  6.99760895E+00
  14   14   14     Se   34  --   2.21151169E+02  3.32405800E+01 -8.13238282E+00  6.83791243E+00
  15   15   15     Se   34  --   2.00422287E+02  3.31196940E+01  1.57200561E+01  6.71275569E+00
  16   16   16     Se   34  --   2.30905925E+02  3.38229080E+01 -1.88163818E+00  6.83000920E+00
  17   17   17     Se   34  --   2.44047130E+02  3.32231987E+01  5.40099967E+00  6.82244036E+00
  18   18   18     Se   34  --   2.39640136E+02  4.74699362E+01 -3.06144779E+00  6.83827113E+00
  19   19   19     Se   34  --   2.33320464E+02  3.45420420E+01 -1.66924789E+00  7.02182008E+00
  20   20   20     Se   34  --   2.31420399E+02  3.86548713E+01  4.96930099E+00  6.83102025E+00
  21   21   21     Se   34  --   2.41241371E+02  3.97819455E+01  3.93513569E+00  7.02179376E+00
  22   22   22     Se   34  --   2.42698178E+02  3.46646716E+01 -4.64652715E-01  6.83331300E+00
  23   23   23     Se   34  --   2.41839831E+02  3.32688013E+01  2.77479097E+00  6.81811590E+00
  24   24   24     Se   34  --   2.45751473E+02  4.17355825E+01 -4.66833908E+00  6.83636819E+00
  25   25   25     Sn   50  --   1.45791702E+02  4.72613054E+01 -1.77235428E+00  1.27422011E+01
  26   26   26     Sn   50  --   1.46243528E+02  4.86249142E+01 -2.31641376E+00  1.27408622E+01
  27   27   27     Hg   80  --   1.64733579E+02  8.39329528E+01 -3.26072785E+01  1.95248956E+01
  28   28   28     Hg   80  --   1.67824710E+02  7.40947705E+01 -1.26588510E+00  1.95277219E+01
------------------------------------------------------------------------------------------------
  Sum                            5.12247255E+03  1.00091476E+03  2.07966977E-12  2.00000001E+02
```

The error bar is the root of the sum of the squares of the two changes in each element's mean. It covers the settings and the choice between these two functionals, and not the choice of how to divide space.

| Element | First run (e) | Lighter settings (e) | HSE06 (e) | ± |
| --- | --- | --- | --- | --- |
| Si | +2.077 | +2.070 | +2.057 | 0.014 |
| Sn | +1.245 | +1.243 | +1.258 | 0.015 |
| Hg | +0.433 | +0.445 | +0.474 | 0.031 |
| Se | -0.879 | -0.878 | -0.878 | 0.001 |

Hirshfeld's rule divides space otherwise. It shares the density at each point among the atoms in proportion to their free, neutral densities, and usually gives smaller charges. Here it was applied to the smooth valence density of the first run.

```
* Integrated atomic properties
# Integrable properties 1 to 4
# Id   cp   ncp   Name  Z   mult     Volume            Pop             Lap          electrons
  1    1    1      Si   14  --   1.40625416E+02  1.36887820E+01  1.89999486E+00  3.83247373E+00
  2    2    2      Si   14  --   1.37895175E+02  1.36050636E+01  1.85538580E+00  3.81435613E+00
  3    3    3      Si   14  --   1.43040059E+02  1.37843966E+01  1.88192058E+00  3.83186540E+00
  4    4    4      Si   14  --   1.45702739E+02  1.39061331E+01  1.86342278E+00  3.81532821E+00
  5    5    5      Si   14  --   1.39146311E+02  1.42123252E+01  1.80809183E+00  3.81549055E+00
  6    6    6      Si   14  --   1.45255210E+02  1.39151363E+01  1.82125880E+00  3.81903682E+00
  7    7    7      Se   34  --   1.89790531E+02  3.37569697E+01 -4.33607185E-01  6.20762787E+00
  8    8    8      Se   34  --   1.76506080E+02  3.40600061E+01 -3.02631432E-01  6.14649624E+00
  9    9    9      Se   34  --   1.72938262E+02  3.34734247E+01 -7.46243440E-01  6.08595577E+00
  10   10   10     Se   34  --   2.02305758E+02  3.29934716E+01 -8.79511814E-01  6.10827855E+00
  11   11   11     Se   34  --   2.05080302E+02  3.31362277E+01 -7.10968239E-01  6.13306943E+00
  12   12   12     Se   34  --   1.93657672E+02  3.58942460E+01 -9.24498248E-01  6.10332308E+00
  13   13   13     Se   34  --   1.76095790E+02  3.29672772E+01 -7.79902276E-01  6.09507628E+00
  14   14   14     Se   34  --   1.87510781E+02  3.72856885E+01 -4.50360234E-01  6.20055654E+00
  15   15   15     Se   34  --   1.75893877E+02  3.27428138E+01 -2.68279344E-01  6.14594753E+00
  16   16   16     Se   34  --   1.94182226E+02  4.86730302E+01 -7.52819327E-01  6.13489377E+00
  17   17   17     Se   34  --   2.05648607E+02  3.26253064E+01 -7.11291167E-01  6.13291505E+00
  18   18   18     Se   34  --   2.01344951E+02  5.41589434E+01 -8.17132990E-01  6.12593759E+00
  19   19   19     Se   34  --   1.93947700E+02  3.33141979E+01 -9.07264195E-01  6.10033098E+00
  20   20   20     Se   34  --   1.94700481E+02  3.30353715E+01 -6.89204019E-01  6.13505662E+00
  21   21   21     Se   34  --   2.03044921E+02  3.95513205E+01 -9.06037539E-01  6.10760628E+00
  22   22   22     Se   34  --   2.03963819E+02  3.42254113E+01 -7.19588147E-01  6.13402185E+00
  23   23   23     Se   34  --   2.03644102E+02  3.32200100E+01 -7.14055721E-01  6.12771410E+00
  24   24   24     Se   34  --   2.06233763E+02  3.42155390E+01 -7.27042729E-01  6.13448614E+00
  25   25   25     Sn   50  --   2.15232176E+02  4.84638211E+01  1.05466997E+00  1.36516000E+01
  26   26   26     Sn   50  --   2.15223085E+02  4.79659456E+01  1.10864595E+00  1.36503230E+01
  27   27   27     Hg   80  --   1.76056734E+02  7.53062962E+01 -4.28457441E-01  1.97057502E+01
  28   28   28     Hg   80  --   1.77806022E+02  7.35559857E+01 -4.24495085E-01  1.97044822E+01
------------------------------------------------------------------------------------------------
  Sum                            5.12247255E+03  9.77733141E+02 -4.04491829E-10  2.00000000E+02
```

critic2 took 19.3 s, reading the grids included, with 16 threads (AMD EPYC).

| Element | Valence | Mean N | Hirshfeld charge (e) | Bader charge (e) |
| --- | --- | --- | --- | --- |
| Si | 4 | 3.821 | +0.179 | +2.077 |
| Sn | 14 | 13.651 | +0.349 | +1.245 |
| Hg | 20 | 19.705 | +0.295 | +0.433 |
| Se | 6 | 6.131 | -0.131 | -0.879 |

The nominal charges are oxidation states that were assumed with the composition, and not calculated, so they need not be this structure's. Against them the mean Bader charges are Si +2.08 for +4 (52%), Sn +1.25 for +4 (31%), Hg +0.43 for +2 (22%) and Se -0.88 for -2 (44%).

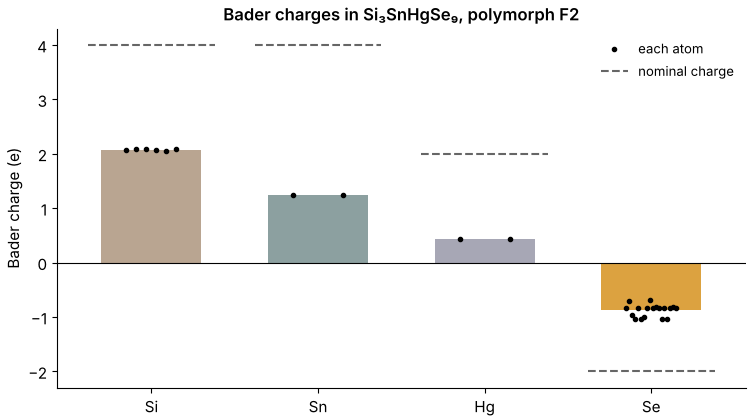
The Bader charge of each atom (dots) and each element's mean (bars), with the assumed nominal charges (dashed).

Neighbours are pairs with no third atom in the sphere that they span, and within 1.2 times either atom's nearest distance, with each distance scaled by the two covalent radii. A contact with under a fifth of the density of the densest one between the same elements is left out, as is one whose line dips twice. Along each pair's straight line the density of all electrons was interpolated, and its least value found. That lies close to the bond critical point of an unbent bond. It is low where closed shells touch, and higher where electrons are shared. Its place divides the distance into two radii.

| Pair | Distance (Å) | In the cell | Least density (e/Å³) | First radius (Å) | Second radius (Å) |
| --- | --- | --- | --- | --- | --- |
| Si3–Se8 | 2.216 | 1 | 0.695 | 0.80 | 1.42 |
| Si1–Se1 | 2.221 | 1 | 0.689 | 0.80 | 1.42 |
| Si2–Se4 | 2.273 | 1 | 0.647 | 0.84 | 1.43 |
| Si6–Se13 | 2.274 | 1 | 0.637 | 0.82 | 1.46 |
| Si5–Se15 | 2.276 | 1 | 0.642 | 0.84 | 1.43 |
| Si2–Se10 | 2.277 | 1 | 0.634 | 0.82 | 1.46 |
| Si3–Se9 | 2.278 | 1 | 0.634 | 0.82 | 1.46 |
| Si5–Se14 | 2.278 | 1 | 0.633 | 0.82 | 1.46 |
| Si4–Se6 | 2.279 | 1 | 0.637 | 0.82 | 1.46 |
| Si4–Se12 | 2.281 | 1 | 0.626 | 0.82 | 1.46 |
| Si6–Se16 | 2.282 | 1 | 0.626 | 0.82 | 1.46 |
| Si1–Se2 | 2.284 | 1 | 0.634 | 0.82 | 1.46 |
| Si6–Se18 | 2.284 | 1 | 0.626 | 0.82 | 1.46 |
| Si4–Se5 | 2.285 | 1 | 0.623 | 0.82 | 1.46 |
| Si2–Se6 | 2.286 | 1 | 0.625 | 0.82 | 1.46 |
| Si5–Se13 | 2.290 | 1 | 0.625 | 0.85 | 1.44 |
| Si6–Se17 | 2.292 | 1 | 0.617 | 0.83 | 1.47 |
| Si4–Se11 | 2.294 | 1 | 0.618 | 0.83 | 1.47 |
| Si2–Se7 | 2.304 | 1 | 0.610 | 0.83 | 1.47 |
| Si5–Se3 | 2.309 | 1 | 0.612 | 0.83 | 1.48 |
| Si1–Se15 | 2.311 | 1 | 0.608 | 0.86 | 1.46 |
| Si3–Se4 | 2.315 | 1 | 0.604 | 0.86 | 1.46 |
| Si3–Se7 | 2.324 | 1 | 0.590 | 0.84 | 1.49 |
| Si1–Se3 | 2.334 | 1 | 0.581 | 0.84 | 1.49 |
| Sn1–Se14 | 2.542 | 1 | 0.507 | 1.22 | 1.32 |
| Sn2–Se10 | 2.542 | 1 | 0.507 | 1.22 | 1.32 |
| Sn1–Se17 | 2.563 | 1 | 0.493 | 1.23 | 1.33 |
| Sn1–Se16 | 2.564 | 1 | 0.491 | 1.23 | 1.33 |
| Sn2–Se5 | 2.565 | 1 | 0.492 | 1.23 | 1.33 |
| Sn2–Se12 | 2.567 | 1 | 0.489 | 1.23 | 1.33 |
| Sn2–Se11 | 2.568 | 1 | 0.487 | 1.23 | 1.34 |
| Sn1–Se18 | 2.572 | 1 | 0.483 | 1.23 | 1.34 |
| Hg1–Se9 | 2.576 | 1 | 0.478 | 1.29 | 1.29 |
| Hg1–Se8 | 2.580 | 1 | 0.473 | 1.29 | 1.29 |
| Hg2–Se1 | 2.592 | 1 | 0.461 | 1.30 | 1.30 |
| Hg2–Se2 | 2.606 | 1 | 0.454 | 1.30 | 1.30 |
| Hg2–Se9 | 2.785 | 1 | 0.328 | 1.36 | 1.42 |
| Hg1–Se2 | 2.787 | 1 | 0.329 | 1.37 | 1.42 |
| Hg2–Se3 | 2.905 | 1 | 0.258 | 1.42 | 1.48 |
| Hg1–Se7 | 2.991 | 1 | 0.218 | 1.47 | 1.53 |

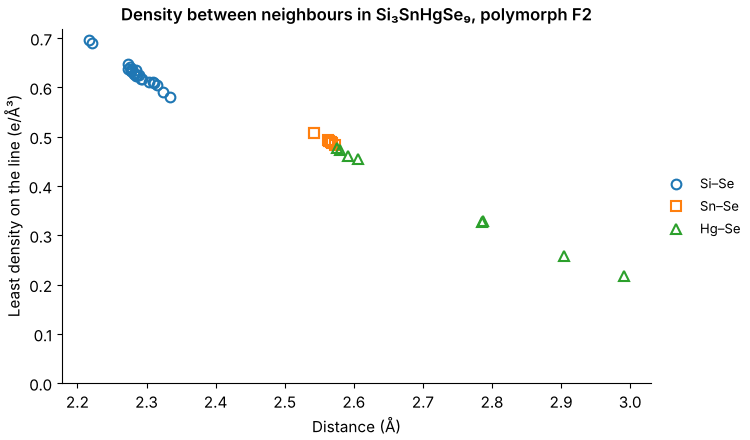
The least electron density on the straight line between each pair of neighbours, against their distance.

This is the density in e/Å³ along the densest contact of each pair of elements, against the share of the way from the first atom to the second.

| Share | Si–Se, 2.22 Å | Sn–Se, 2.54 Å | Hg–Se, 2.58 Å |
| --- | --- | --- | --- |
| 0.15 | 13.3 | 24.1 | 28.1 |
| 0.20 | 3.72 | 11.8 | 12.2 |
| 0.25 | 1.3 | 4.65 | 5.58 |
| 0.30 | 0.78 | 1.89 | 2.53 |
| 0.35 | 0.697 | 0.931 | 1.25 |
| 0.40 | 0.703 | 0.612 | 0.731 |
| 0.45 | 0.731 | 0.517 | 0.527 |
| 0.50 | 0.782 | 0.513 | 0.478 |
| 0.55 | 0.863 | 0.566 | 0.515 |
| 0.60 | 0.983 | 0.672 | 0.622 |
| 0.65 | 1.18 | 0.839 | 0.803 |
| 0.70 | 1.67 | 1.12 | 1.1 |
| 0.75 | 3.36 | 1.88 | 1.82 |
| 0.80 | 10.2 | 5.09 | 4.79 |
| 0.85 | 35.7 | 20.6 | 19.4 |

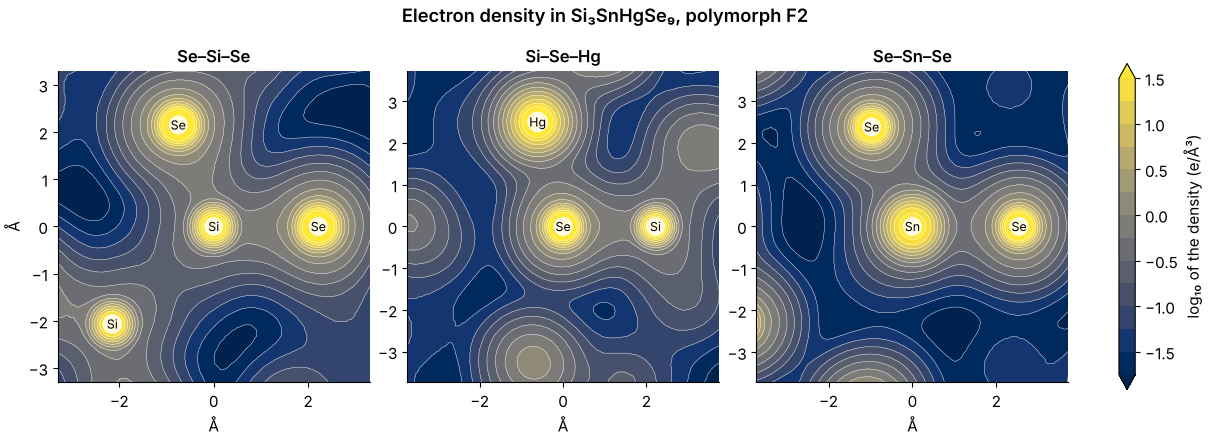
The density of all electrons in planes through Se–Si–Se, Si–Se–Hg and Se–Sn–Se, with contours a quarter of a decade apart. Atoms within 0.35 Å of a plane are labelled.

The electron localisation function, ELF, is near 1 where electrons pair, 0.5 in a uniform gas, and near 0 between closed shells. It was found from the smooth valence orbitals on a grid of 40×40×120 points, so it is only qualitative near a nucleus, and means nothing inside the cores. These are its values along the same lines.

| Share | Si–Se | Sn–Se | Hg–Se |
| --- | --- | --- | --- |
| 0.25 | 0.75 | 0.13 | 0.55 |
| 0.30 | 0.85 | 0.26 | 0.45 |
| 0.35 | 0.88 | 0.33 | 0.33 |
| 0.40 | 0.89 | 0.37 | 0.25 |
| 0.45 | 0.89 | 0.46 | 0.26 |
| 0.50 | 0.88 | 0.63 | 0.39 |
| 0.55 | 0.86 | 0.76 | 0.60 |
| 0.60 | 0.84 | 0.81 | 0.77 |
| 0.65 | 0.81 | 0.82 | 0.84 |
| 0.70 | 0.75 | 0.80 | 0.85 |
| 0.75 | 0.67 | 0.75 | 0.82 |

| Pair | Mean ELF where the density is least |
| --- | --- |
| Si–Se | 0.89 |
| Sn–Se | 0.56 |
| Hg–Se | 0.32 |

Only the outer shell of Si counts in this ELF, which raises it beside that element even where a bond is ionic. A high value there doesn't show covalent bonding.

Its maxima above 0.6 that lie over 0.45 Å from every nucleus mark bonding pairs, lone pairs, or the closed outer shell of an anion or a cation. One this close to a heavy atom can lie inside its core. In a void with almost no density the function is unreliable. Those over 0.5 Å beyond the nearest atom's covalent radius aren't listed. This is the highest beside each site.

| Nearest site | ELF | Fractional position | Distance (Å) | Next nearest | Its distance (Å) |
| --- | --- | --- | --- | --- | --- |
| Se15 | 0.94 | 0.825 0.475 0.925 | 0.93 | Si1 | 2.76 |
| Se13 | 0.94 | 0.700 0.025 0.942 | 0.90 | Si6 | 2.63 |
| Se3 | 0.94 | 0.250 0.250 0.108 | 0.89 | Se1 | 2.77 |
| Se4 | 0.94 | 0.900 0.050 0.450 | 0.91 | Si2 | 2.78 |
| Se6 | 0.94 | 0.025 0.475 0.425 | 0.92 | Si4 | 2.68 |
| Se14 | 0.94 | 0.100 0.875 0.967 | 0.89 | Si5 | 2.61 |
| Se9 | 0.94 | 0.175 0.700 0.292 | 0.83 | Si3 | 2.75 |
| Se7 | 0.94 | 0.450 0.325 0.267 | 0.89 | Si2 | 2.83 |
| Se10 | 0.94 | 0.625 0.725 0.408 | 0.90 | Si2 | 2.69 |
| Se17 | 0.94 | 0.375 0.475 0.725 | 0.94 | Si6 | 2.72 |
| Se18 | 0.94 | 0.975 0.150 0.725 | 0.91 | Si6 | 2.69 |
| Se5 | 0.94 | 0.075 0.775 0.650 | 0.94 | Si4 | 2.73 |
| Se11 | 0.94 | 0.725 0.525 0.650 | 0.94 | Si4 | 2.74 |
| Se16 | 0.94 | 0.625 0.900 0.717 | 0.96 | Si6 | 2.73 |
| Se12 | 0.94 | 0.325 0.200 0.642 | 0.83 | Si4 | 2.58 |
| Se1 | 0.93 | 0.525 0.350 0.075 | 0.88 | Si1 | 2.69 |
| Se2 | 0.93 | 0.700 0.950 0.075 | 0.88 | Si1 | 2.66 |
| Se8 | 0.93 | 0.050 0.375 0.217 | 0.90 | Si3 | 2.64 |
| Si1 | 0.90 | 0.800 0.650 0.083 | 0.96 | Se2 | 1.33 |
| Si5 | 0.90 | 0.225 0.175 0.017 | 0.93 | Se3 | 1.38 |
| Si2 | 0.90 | 0.600 0.175 0.417 | 0.86 | Se4 | 1.42 |
| Si4 | 0.90 | 0.125 0.475 0.508 | 0.89 | Se6 | 1.40 |
| Si3 | 0.90 | 0.000 0.025 0.292 | 0.90 | Se9 | 1.38 |
| Si6 | 0.90 | 0.750 0.175 0.800 | 0.92 | Se18 | 1.37 |
| Hg2 | 0.61 | 0.075 0.800 0.125 | 0.47 | Se2 | 2.14 |
| Hg1 | 0.61 | 0.650 0.700 0.250 | 0.48 | Se8 | 2.12 |

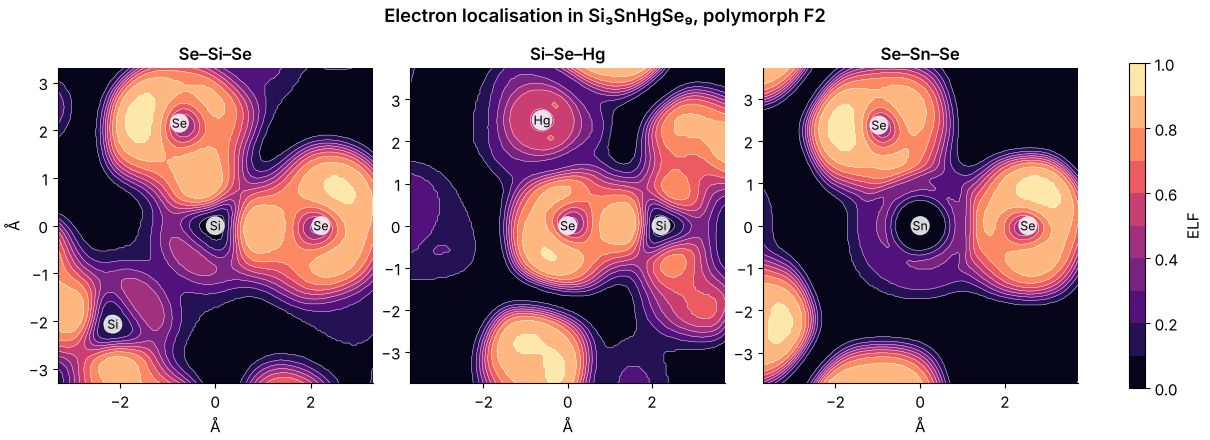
The electron localisation function of the valence electrons in planes through Se–Si–Se, Si–Se–Hg and Se–Sn–Se. Atoms within 0.35 Å of a plane are labelled, and values inside their cores mean nothing. Any specks or ragged edges where the density is low are numerical noise.

VASP averages an electron's electrostatic energy in the smooth density over a small sphere round each nucleus. Between atoms of one element, a lower energy tends to bind the core electrons more tightly. It isn't a core level, which also feels exchange and correlation, and the true shape of the atom's own shells inside its sphere. So calculated core levels can split by more or less. These are VASP's values in eV, with the atoms in order of atomic number.

```
 average (electrostatic) potential at core
       1 -90.4849       2 -90.6897       3 -90.4608       4 -90.7049       5 -90.6593
       6 -90.6770       7 -59.1984       8 -59.7918       9 -60.0712      10 -59.5837
      11 -59.7689      12 -59.6969      13 -59.9689      14 -59.2485      15 -59.7463
      16 -59.7967      17 -59.7729      18 -59.8550      19 -59.7118      20 -59.7877
      21 -59.5781      22 -59.7488      23 -59.8184      24 -59.7662      25 -84.2286
      26 -84.2458      27 -98.0185      28 -98.0661
```

| Site | Energy at the core (eV) | Below the element's mean (eV) | Madelung potential of the Bader charges (V) | Of the nominal charges (V) |
| --- | --- | --- | --- | --- |
| Si1 | -90.485 | -0.13 | -16.07 | -32.53 |
| Si2 | -90.690 | +0.08 | -14.60 | -28.70 |
| Si3 | -90.461 | -0.15 | -16.11 | -32.70 |
| Si4 | -90.705 | +0.09 | -15.98 | -32.18 |
| Si5 | -90.659 | +0.05 | -14.52 | -28.71 |
| Si6 | -90.677 | +0.06 | -16.11 | -32.30 |
| Sn1 | -84.229 | -0.01 | -9.35 | -28.16 |
| Sn2 | -84.246 | +0.01 | -9.20 | -27.99 |
| Hg1 | -98.019 | -0.02 | -5.70 | -18.99 |
| Hg2 | -98.066 | +0.02 | -5.99 | -19.54 |
| Se1 | -59.198 | -0.52 | +6.36 | +15.46 |
| Se2 | -59.792 | +0.07 | +5.73 | +16.53 |
| Se3 | -60.071 | +0.35 | +10.09 | +20.56 |
| Se4 | -59.584 | -0.13 | +12.61 | +23.72 |
| Se5 | -59.769 | +0.05 | +7.53 | +17.88 |
| Se6 | -59.697 | -0.02 | +12.57 | +23.67 |
| Se7 | -59.969 | +0.25 | +10.27 | +20.16 |
| Se8 | -59.248 | -0.47 | +6.66 | +15.87 |
| Se9 | -59.746 | +0.03 | +5.87 | +16.81 |
| Se10 | -59.797 | +0.08 | +9.92 | +23.47 |
| Se11 | -59.773 | +0.06 | +7.46 | +17.85 |
| Se12 | -59.855 | +0.14 | +8.29 | +19.22 |
| Se13 | -59.712 | -0.01 | +12.35 | +23.57 |
| Se14 | -59.788 | +0.07 | +9.71 | +23.36 |
| Se15 | -59.578 | -0.14 | +12.31 | +23.51 |
| Se16 | -59.749 | +0.03 | +7.66 | +18.08 |
| Se17 | -59.818 | +0.10 | +7.65 | +18.33 |
| Se18 | -59.766 | +0.05 | +7.66 | +18.15 |

The Madelung potentials are Ewald sums over point charges at the other nuclei. A higher one binds electrons more tightly, but it leaves out the atom's own charge and the shapes of its neighbours, so it need not follow small shifts. Their energy, E = ½ Σ qV, is -6.56 eV per atom with the Bader charges and -31.47 with the nominal ones.

## Thermal expansion and heat capacity of polymorph F2

The phonons here are calculated in the learned interatomic potential that was used for the structure search.

A harmonic crystal doesn't expand. A real one does because its frequencies change with strain, so that straining it can lower the phonons' free energy at the cost of some elastic energy. Two routes are taken. The first expands to first order about the static structure, which gives every direction. The second finds the least of the free energy over several volumes, which also gives the bulk modulus against temperature, but it keeps the static shape of the cell at each volume. Neither includes the change of frequency that the phonons' own amplitudes bring.

Polymorph F2 is an ensemble of orderings, and the values are those of ordering F2-1 (P1, 28 atoms) alone. It stands for 92% of the weight at 300 K, which is its own and that of any other orderings that weren't calculated and are assigned to it. It is periodic, so disorder among the sites isn't included.

### Ordering F2-1

The ordering (P1, 28 atoms) was taken from DFT and relaxed again in the learned potential, since phonons need a structure at rest in the forces that are used. Its volume went from 27.110 to 26.442 Å³ per atom, a change of −2.5%, and the furthest that an atom moved within the cell was 0.112 Å. The conventional cell is then a = 6.659, b = 6.692 and c = 19.443 Å, with α = 84.2°, β = 80.4° and γ = 60.1°.

The force constants come from moving each of the 28 atoms of the primitive cell by ±0.02 Å along three axes, in a supercell of 1736 atoms whose shortest repeat is 37.5 Å. On a mesh of 12×12×4 wave vectors, which avoids Γ, the frequencies reach 16.57 THz and average 5.61 THz. As interpolated, the lowest is imaginary, at 0.45i THz, and the 0.07% of the modes that are imaginary or under 0.1 THz are left out of every sum.

The softest interpolated modes were calculated again in supercells that hold their wave vectors, which are given in the conventional cell's reciprocal axes.

| q | Atoms in the supercell | Lowest mode as interpolated (THz) | Calculated directly (THz) |
| --- | --- | --- | --- |
| (5/37, 2/37, 10/37) | 1036 | 0.47i | 0.38 |
| (−1/2, 0, 0) | 56 | 0.46i | 0.47 |

The mesh's modes are spread as follows, per atom of the crystal. Each mode is divided among the elements by their shares of its kinetic energy.

| Frequency (THz) | All | Si | Se | Sn | Hg |
| --- | --- | --- | --- | --- | --- |
| 0.00 to 0.55 | 0.0141 | 0.0008 | 0.0070 | 0.0012 | 0.0052 |
| 0.55 to 1.10 | 0.1923 | 0.0066 | 0.0812 | 0.0132 | 0.0914 |
| 1.10 to 1.66 | 0.3135 | 0.0130 | 0.2172 | 0.0284 | 0.0549 |
| 1.66 to 2.21 | 0.2505 | 0.0101 | 0.1980 | 0.0246 | 0.0178 |
| 2.21 to 2.76 | 0.2501 | 0.0139 | 0.2034 | 0.0258 | 0.0070 |
| 2.76 to 3.31 | 0.2231 | 0.0195 | 0.1847 | 0.0136 | 0.0053 |
| 3.31 to 3.87 | 0.1798 | 0.0194 | 0.1494 | 0.0065 | 0.0045 |
| 3.87 to 4.42 | 0.2174 | 0.0179 | 0.1827 | 0.0105 | 0.0063 |
| 4.42 to 4.97 | 0.0322 | 0.0024 | 0.0286 | 0.0004 | 0.0009 |
| 4.97 to 5.52 | 0.0787 | 0.0051 | 0.0709 | 0.0005 | 0.0023 |
| 5.52 to 6.08 | 0.1514 | 0.0020 | 0.1385 | 0.0009 | 0.0100 |
| 6.08 to 6.63 | 0.1275 | 0.0008 | 0.1176 | 0.0032 | 0.0059 |
| 6.63 to 7.18 | 0.1899 | 0.0010 | 0.1557 | 0.0315 | 0.0017 |
| 7.18 to 7.73 | 0.1342 | 0.0004 | 0.0813 | 0.0524 | 0.0001 |
| 7.73 to 8.28 | 0.0004 | 0.0000 | 0.0002 | 0.0002 | 0.0000 |
| 9.94 to 10.49 | 0.0047 | 0.0039 | 0.0009 | 0.0000 | 0.0000 |
| 10.49 to 11.05 | 0.0667 | 0.0548 | 0.0119 | 0.0000 | 0.0000 |
| 11.60 to 12.15 | 0.0755 | 0.0612 | 0.0141 | 0.0002 | 0.0000 |
| 12.15 to 12.70 | 0.1452 | 0.1181 | 0.0262 | 0.0009 | 0.0000 |
| 12.70 to 13.26 | 0.0997 | 0.0830 | 0.0165 | 0.0002 | 0.0001 |
| 13.26 to 13.81 | 0.0569 | 0.0476 | 0.0092 | 0.0000 | 0.0001 |
| 13.81 to 14.36 | 0.1085 | 0.0902 | 0.0182 | 0.0001 | 0.0000 |
| 14.36 to 14.91 | 0.0673 | 0.0565 | 0.0108 | 0.0000 | 0.0000 |
| 14.91 to 15.47 | 0.0100 | 0.0083 | 0.0017 | 0.0000 | 0.0000 |
| 15.47 to 16.02 | 0.0051 | 0.0041 | 0.0010 | 0.0000 | 0.0000 |
| 16.02 to 16.57 | 0.0031 | 0.0024 | 0.0006 | 0.0000 | 0.0000 |

#### Heat capacity and entropy

With x = hν/kT, a mode adds k·x²eˣ/(eˣ − 1)² to the heat capacity, k[x/(eˣ − 1) − ln(1 − e⁻ˣ)] to the entropy, and hν/2 + kT ln(1 − e⁻ˣ) to the free energy. These are averaged over the mesh, and given per atom. The mean square frequency is 49.98 THz², which corresponds to a Debye temperature of (h/k)·√(5⟨ν²⟩/3) = 438 K.

| T (K) | Free energy (meV) | Energy (meV) | Entropy (k) | Cv (k) | Cv (J/(g K)) |
| --- | --- | --- | --- | --- | --- |
| 0 | 34.83 | 34.83 | 0.0000 | 0.0000 | 0.0000 |
| 30 | 34.51 | 35.49 | 0.3801 | 0.6643 | 0.0694 |
| 40 | 34.09 | 36.18 | 0.6070 | 0.9183 | 0.0959 |
| 50 | 33.46 | 37.07 | 0.8358 | 1.1346 | 0.1185 |
| 75 | 31.07 | 39.98 | 1.3794 | 1.5495 | 0.1619 |
| 100 | 27.56 | 43.66 | 1.8678 | 1.8452 | 0.1928 |
| 125 | 23.06 | 47.88 | 2.3046 | 2.0681 | 0.2160 |
| 150 | 17.66 | 52.53 | 2.6976 | 2.2407 | 0.2341 |
| 200 | 4.53 | 62.75 | 3.3779 | 2.4807 | 0.2591 |
| 250 | −11.29 | 73.78 | 3.9487 | 2.6298 | 0.2747 |
| 300 | −29.38 | 85.33 | 4.4373 | 2.7256 | 0.2847 |
| 350 | −49.44 | 97.22 | 4.8626 | 2.7897 | 0.2914 |
| 400 | −71.21 | 109.34 | 5.2381 | 2.8341 | 0.2961 |
| 450 | −94.52 | 121.63 | 5.5739 | 2.8660 | 0.2994 |
| 500 | −119.20 | 134.03 | 5.8771 | 2.8896 | 0.3019 |
| 600 | −172.19 | 159.08 | 6.4070 | 2.9213 | 0.3052 |
| 700 | −229.40 | 184.34 | 6.8589 | 2.9410 | 0.3072 |
| 800 | −290.23 | 209.75 | 7.2525 | 2.9540 | 0.3086 |
| 900 | −354.26 | 235.24 | 7.6010 | 2.9630 | 0.3095 |
| 1000 | −421.13 | 260.81 | 7.9136 | 2.9696 | 0.3102 |

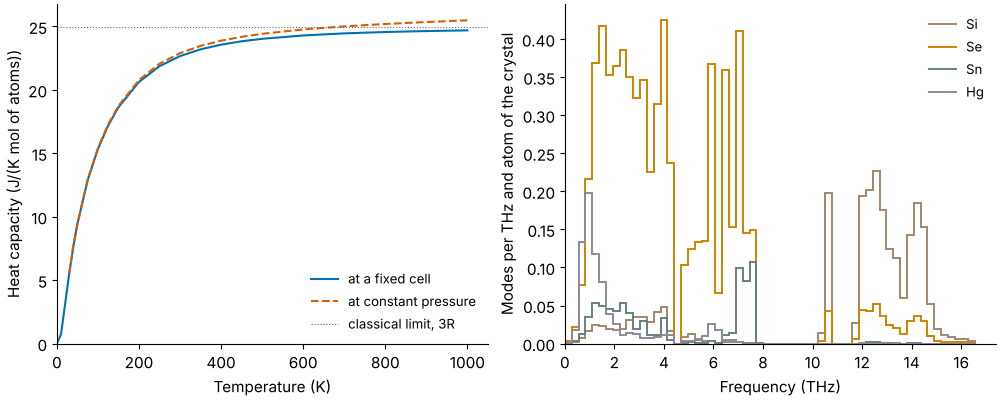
The lattice's heat capacity in ordering F2-1 (left), and the density of the phonons from which it comes, divided among the elements by their shares of each mode's kinetic energy (right).

#### Stiffness

The cell was strained by ±0.6% in each of the six Voigt directions, with shears as engineering strains, and its atoms were relaxed each time. x, y and z are the Cartesian axes in which the conventional cell's unit vectors are a = (−1.000, −0.002, −0.003), b = (−0.497, −0.868, −0.001), c = (−0.170, −0.019, 0.985). Stresses are in GPa, and positive in tension.

| Strain | xx | yy | zz | yz | xz | xy | Energy (meV/atom) | Largest shift (Å) |
| --- | --- | --- | --- | --- | --- | --- | --- | --- |
| +xx | 0.343 | 0.108 | 0.049 | 0.007 | −0.033 | −0.018 | 0.170 | 0.026 |
| −xx | −0.347 | −0.102 | −0.049 | −0.007 | 0.035 | 0.021 | 0.172 | 0.028 |
| +yy | 0.108 | 0.301 | 0.044 | 0.009 | 0.007 | 0.005 | 0.150 | 0.025 |
| −yy | −0.103 | −0.310 | −0.043 | −0.008 | −0.007 | −0.004 | 0.153 | 0.023 |
| +zz | 0.047 | 0.042 | 0.209 | 0.019 | −0.017 | 0.002 | 0.105 | 0.023 |
| −zz | −0.052 | −0.046 | −0.228 | −0.019 | 0.019 | −0.002 | 0.112 | 0.022 |
| +yz | 0.007 | 0.009 | 0.017 | 0.065 | −0.001 | 0.006 | 0.036 | 0.014 |
| −yz | −0.008 | −0.009 | −0.021 | −0.065 | 0.000 | −0.007 | 0.036 | 0.014 |
| +xz | −0.034 | 0.006 | −0.020 | 0.000 | 0.066 | 0.007 | 0.036 | 0.014 |
| −xz | 0.033 | −0.007 | 0.016 | 0.000 | −0.063 | −0.007 | 0.035 | 0.015 |
| +xy | −0.021 | 0.004 | 0.001 | 0.006 | 0.007 | 0.114 | 0.060 | 0.013 |
| −xy | 0.017 | −0.006 | −0.002 | −0.006 | −0.007 | −0.113 | 0.060 | 0.013 |

Each column of the stiffness is the difference between two such stresses over 0.012. So C₁₁ = (0.343 − (−0.347))/0.012 = 57.5 GPa. Making the matrix symmetric and giving it the relaxed structure's symmetry changes no entry by more than 0.1 GPa.

| C (GPa) | xx | yy | zz | yz | xz | xy |
| --- | --- | --- | --- | --- | --- | --- |
| xx | 57.5 | 17.5 | 8.2 | 1.2 | −5.6 | −3.2 |
| yy | 17.5 | 51.0 | 7.3 | 1.4 | 1.1 | 0.8 |
| zz | 8.2 | 7.3 | 36.5 | 3.2 | −3.0 | 0.3 |
| yz | 1.2 | 1.4 | 3.2 | 10.8 | 0.0 | 1.0 |
| xz | −5.6 | 1.1 | −3.0 | 0.0 | 10.8 | 1.1 |
| xy | −3.2 | 0.8 | 0.3 | 1.0 | 1.1 | 19.0 |

Its least eigenvalue is 9.5 GPa, so it resists every strain. Its inverse is the compliance S, and one over the sum of S's upper left nine entries is the static bulk modulus under even pressure, 20.8 GPa.

#### Grüneisen parameters

The force constants were calculated again in each of the twelve strained cells. A mode with eigenvector e and angular frequency ω then has γᵢ = −⟨e|∂D/∂εᵢ|e⟩/(2ω²) = −∂ln ω/∂εᵢ, where D is the dynamical matrix, and its volume parameter is the mean of γ along x, y and z. The optical modes at Γ are these. Modes within 0.005 THz share their mean. No separate long-range electric term is added to the phonons, so the splitting of longitudinal from transverse optical modes is missing at Γ and rough near it.

| Mode | THz | Mostly | γ xx | γ yy | γ zz | γ volume |
| --- | --- | --- | --- | --- | --- | --- |
| 4 | 0.57 | Se 46% | −0.20 | 2.63 | 2.85 | 1.76 |
| 5 | 0.66 | Se 70% | 0.36 | 1.85 | 5.87 | 2.69 |
| 6 | 0.71 | Se 44% | 1.33 | 2.41 | 2.13 | 1.96 |
| 7 | 0.76 | Se 52% | 0.16 | 1.78 | 3.14 | 1.69 |
| 8 | 0.84 | Hg 47% | 3.15 | 4.69 | 2.46 | 3.43 |
| 9 | 0.87 | Hg 79% | −1.89 | 1.29 | 1.11 | 0.17 |
| 10 | 1.11 | Se 59% | 0.67 | 1.10 | 1.50 | 1.09 |
| 11 | 1.15 | Se 72% | 1.90 | 2.27 | 2.22 | 2.13 |
| 12 | 1.18 | Se 81% | 1.87 | 2.47 | 0.91 | 1.75 |
| 13 | 1.24 | Se 69% | 1.80 | 1.56 | 4.43 | 2.60 |
| 14 | 1.26 | Se 65% | 1.76 | 2.45 | 2.89 | 2.37 |
| 15 | 1.38 | Se 69% | 1.39 | 1.32 | 2.47 | 1.73 |
| 16 | 1.49 | Se 85% | −1.78 | −1.15 | 1.00 | −0.64 |
| 17 | 1.56 | Se 89% | −1.34 | −1.16 | 3.85 | 0.45 |
| 18 | 1.74 | Se 89% | 1.26 | 1.42 | −0.35 | 0.78 |
| 19 | 1.82 | Se 74% | 0.31 | 0.59 | 1.04 | 0.65 |
| 20 | 1.94 | Se 83% | −0.06 | 0.22 | 1.15 | 0.44 |
| 21 | 2.00 | Se 80% | −0.23 | −0.26 | 1.03 | 0.18 |
| 22 | 2.25 | Se 85% | −0.81 | −0.43 | 1.04 | −0.06 |
| 23 | 2.29 | Se 79% | 0.31 | −0.05 | 0.61 | 0.29 |
| 24 | 2.35 | Se 80% | 0.03 | 0.15 | 0.87 | 0.35 |
| 25 | 2.38 | Se 81% | −0.35 | −0.29 | 1.04 | 0.13 |
| 26 | 2.49 | Se 81% | −0.74 | −0.96 | 1.10 | −0.20 |
| 27 | 2.54 | Se 88% | 0.38 | 0.31 | 0.51 | 0.40 |
| 28 | 2.58 | Se 84% | 0.12 | 0.25 | 0.43 | 0.26 |
| 29 | 2.74 | Se 74% | 0.53 | −0.37 | 0.46 | 0.21 |
| 30 | 2.86 | Se 82% | 0.79 | 0.87 | 0.43 | 0.69 |
| 31 | 2.93 | Se 80% | 1.18 | 0.87 | 0.70 | 0.92 |
| 32 | 3.02 | Se 84% | 0.54 | 0.46 | 0.30 | 0.44 |
| 33 | 3.11 | Se 84% | 0.40 | 0.59 | 0.34 | 0.44 |
| 34 | 3.17 | Se 83% | 0.11 | 0.34 | 0.17 | 0.20 |
| 35 | 3.27 | Se 84% | −0.13 | 0.49 | 0.34 | 0.23 |
| 36 | 3.34 | Se 82% | 0.73 | 0.70 | 0.14 | 0.52 |
| 37 | 3.50 | Se 82% | 0.03 | 0.00 | 0.71 | 0.24 |
| 38 | 3.65 | Se 80% | 0.23 | −0.04 | 0.33 | 0.18 |
| 39 | 3.79 | Se 86% | 0.90 | 1.48 | 0.43 | 0.94 |
| 40 | 3.96 | Se 77% | 0.49 | 0.08 | 0.10 | 0.22 |
| 41 | 4.03 | Se 78% | 0.14 | 0.25 | 0.13 | 0.17 |
| 42 | 4.10 | Se 81% | 0.73 | 0.55 | 0.24 | 0.51 |
| 43 | 4.13 | Se 70% | 0.06 | −0.10 | 0.01 | −0.01 |
| 44 | 4.18 | Se 86% | 0.21 | 0.06 | 0.62 | 0.30 |
| 45 | 4.27 | Se 87% | 0.91 | 0.58 | 0.18 | 0.55 |
| 46 | 4.33 | Se 87% | 0.17 | 0.13 | 0.80 | 0.36 |
| 47 | 4.90 | Se 88% | 0.23 | 0.29 | 0.02 | 0.18 |
| 48 | 5.00 | Se 88% | −0.04 | −0.12 | −0.06 | −0.07 |
| 49 | 5.49 | Se 91% | 0.44 | 0.22 | −0.16 | 0.17 |
| 50 | 5.58 | Se 92% | 0.50 | −0.07 | −0.30 | 0.04 |
| 51 | 5.83 | Se 97% | 0.11 | 0.19 | 0.27 | 0.19 |
| 52 | 5.84 | Se 97% | 0.08 | 0.22 | 0.17 | 0.16 |
| 53 | 6.04 | Se 82% | 0.48 | 0.31 | −0.26 | 0.18 |
| 54 | 6.28 | Se 78% | 0.22 | −0.17 | −0.30 | −0.08 |
| 55 | 6.51 | Se 98% | 0.27 | 0.26 | 0.10 | 0.21 |
| 56 | 6.56 | Se 99% | 0.20 | 0.10 | 0.13 | 0.15 |
| 57 | 6.66 | Se 98% | 0.15 | 0.19 | 0.18 | 0.18 |
| 58 | 6.70 | Se 98% | 0.20 | 0.13 | 0.17 | 0.17 |
| 59 | 6.84 | Se 65% | 0.33 | 0.51 | 0.03 | 0.29 |
| 60 | 6.89 | Se 65% | 0.37 | 0.52 | 0.14 | 0.34 |
| 61 | 7.01 | Se 87% | 0.25 | 0.18 | 0.08 | 0.17 |
| 62 | 7.04 | Se 72% | 0.43 | 0.32 | 0.07 | 0.27 |
| 63 | 7.09 | Se 66% | 0.58 | 0.39 | 0.21 | 0.40 |
| 64 | 7.10 | Se 95% | 0.10 | 0.02 | 0.12 | 0.08 |
| 65 | 7.58 | Se 58% | −0.05 | 0.02 | 0.17 | 0.05 |
| 66 | 7.67 | Se 57% | −0.22 | −0.13 | 0.20 | −0.05 |
| 67 | 10.51 | Si 82% | −0.04 | −0.05 | 0.22 | 0.04 |
| 68 | 10.59 | Si 82% | 0.01 | −0.33 | 0.13 | −0.06 |
| 69 | 11.95 | Si 82% | 0.42 | 0.53 | 0.01 | 0.32 |
| 70 | 11.99 | Si 82% | 0.38 | 0.49 | 0.03 | 0.30 |
| 71 | 12.06 | Si 81% | 0.26 | 0.16 | 0.06 | 0.16 |
| 72 | 12.37 | Si 82% | 0.26 | 0.04 | −0.02 | 0.09 |
| 73 | 12.40 | Si 82% | 0.21 | 0.12 | 0.05 | 0.13 |
| 74 | 12.48 | Si 81% | 0.13 | 0.00 | 0.02 | 0.05 |
| 75 | 12.53 | Si 80% | 0.18 | 0.21 | 0.05 | 0.15 |
| 76 | 12.81 | Si 83% | −2.45 | −2.09 | −0.54 | −1.70 |
| 77 | 13.08 | Si 83% | −2.91 | −2.51 | −0.49 | −1.97 |
| 78 | 13.25 | Si 85% | −0.25 | −0.29 | 0.17 | −0.12 |
| 79 | 13.44 | Si 82% | 0.42 | 0.39 | 0.04 | 0.28 |
| 80 | 13.91 | Si 81% | 0.06 | −0.12 | 0.07 | 0.00 |
| 81 | 14.20 | Si 84% | −0.04 | 0.04 | 0.19 | 0.07 |
| 82 | 14.23 | Si 84% | 0.07 | −0.03 | 0.15 | 0.06 |
| 83 | 14.34 | Si 84% | −0.57 | −0.54 | 0.05 | −0.35 |
| 84 | 14.49 | Si 84% | −0.84 | −0.76 | −0.04 | −0.55 |

Over the whole mesh, with the branches numbered by frequency at each wave vector:

| Branch | Range (THz) | Mean γ | Its standard deviation | Heat capacity at 300 K (k) | Mostly |
| --- | --- | --- | --- | --- | --- |
| 1 | 0.45i to 0.81 | 13.78 | 30.24 | 0.940 | Hg 66% |
| 2 | 0.16 to 0.90 | 5.83 | 5.70 | 0.999 | Hg 55% |
| 3 | 0.18 to 0.99 | 3.45 | 3.61 | 0.998 | Hg 55% |
| 4 | 0.51 to 1.13 | 2.22 | 1.88 | 0.998 | Se 48% |
| 5 | 0.57 to 1.19 | 1.90 | 1.50 | 0.998 | Se 57% |
| 6 | 0.71 to 1.24 | 1.62 | 1.28 | 0.997 | Se 59% |
| 7 | 0.78 to 1.30 | 1.54 | 1.05 | 0.997 | Se 63% |
| 8 | 0.87 to 1.36 | 1.36 | 0.85 | 0.997 | Se 64% |
| 9 | 0.93 to 1.40 | 1.12 | 0.93 | 0.997 | Se 62% |
| 10 | 1.06 to 1.47 | 1.15 | 0.66 | 0.996 | Se 66% |
| 11 | 1.12 to 1.54 | 1.13 | 0.62 | 0.996 | Se 69% |
| 12 | 1.19 to 1.58 | 1.11 | 0.64 | 0.996 | Se 71% |
| 13 | 1.22 to 1.64 | 1.03 | 0.47 | 0.995 | Se 75% |
| 14 | 1.32 to 1.68 | 0.99 | 0.49 | 0.995 | Se 77% |
| 15 | 1.39 to 1.76 | 0.87 | 0.50 | 0.994 | Se 77% |
| 16 | 1.47 to 1.81 | 0.83 | 0.34 | 0.994 | Se 78% |
| 17 | 1.61 to 1.90 | 0.69 | 0.52 | 0.993 | Se 77% |
| 18 | 1.74 to 1.98 | 0.51 | 0.52 | 0.993 | Se 80% |
| 19 | 1.84 to 2.06 | 0.54 | 0.46 | 0.992 | Se 77% |
| 20 | 1.93 to 2.11 | 0.44 | 0.38 | 0.991 | Se 80% |
| 21 | 2.02 to 2.22 | 0.40 | 0.59 | 0.990 | Se 82% |
| 22 | 2.13 to 2.29 | 0.51 | 0.23 | 0.990 | Se 84% |
| 23 | 2.20 to 2.35 | 0.51 | 0.24 | 0.989 | Se 84% |
| 24 | 2.27 to 2.39 | 0.49 | 0.19 | 0.988 | Se 83% |
| 25 | 2.39 to 2.52 | 0.51 | 0.30 | 0.987 | Se 79% |
| 26 | 2.44 to 2.59 | 0.37 | 0.26 | 0.987 | Se 78% |
| 27 | 2.50 to 2.66 | 0.52 | 0.31 | 0.986 | Se 79% |
| 28 | 2.58 to 2.76 | 0.41 | 0.41 | 0.985 | Se 80% |
| 29 | 2.70 to 2.86 | 0.35 | 0.28 | 0.984 | Se 83% |
| 30 | 2.78 to 2.93 | 0.48 | 0.23 | 0.983 | Se 81% |
| 31 | 2.88 to 3.06 | 0.55 | 0.46 | 0.982 | Se 84% |
| 32 | 2.98 to 3.09 | 0.41 | 0.20 | 0.981 | Se 86% |
| 33 | 3.02 to 3.18 | 0.32 | 0.30 | 0.980 | Se 83% |
| 34 | 3.08 to 3.24 | 0.30 | 0.26 | 0.979 | Se 83% |
| 35 | 3.21 to 3.37 | 0.38 | 0.26 | 0.977 | Se 82% |
| 36 | 3.29 to 3.42 | 0.26 | 0.42 | 0.976 | Se 83% |
| 37 | 3.45 to 3.60 | 0.32 | 0.37 | 0.974 | Se 82% |
| 38 | 3.60 to 3.73 | 0.22 | 0.25 | 0.972 | Se 82% |
| 39 | 3.64 to 3.89 | 0.29 | 0.24 | 0.970 | Se 84% |
| 40 | 3.76 to 3.96 | 0.27 | 0.26 | 0.969 | Se 83% |
| 41 | 3.81 to 4.04 | 0.35 | 0.30 | 0.968 | Se 83% |
| 42 | 3.91 to 4.11 | 0.27 | 0.17 | 0.967 | Se 81% |
| 43 | 3.95 to 4.14 | 0.28 | 0.23 | 0.966 | Se 81% |
| 44 | 4.02 to 4.20 | 0.49 | 0.13 | 0.965 | Se 86% |
| 45 | 4.12 to 4.28 | 0.59 | 0.16 | 0.963 | Se 87% |
| 46 | 4.25 to 4.36 | 0.42 | 0.12 | 0.961 | Se 88% |
| 47 | 4.80 to 5.04 | 0.10 | 0.11 | 0.950 | Se 89% |
| 48 | 4.94 to 5.13 | −0.10 | 0.13 | 0.948 | Se 87% |
| 49 | 5.38 to 5.56 | 0.16 | 0.12 | 0.939 | Se 92% |
| 50 | 5.48 to 5.64 | 0.06 | 0.17 | 0.937 | Se 93% |
| 51 | 5.74 to 5.91 | 0.17 | 0.08 | 0.931 | Se 91% |
| 52 | 5.83 to 5.95 | 0.20 | 0.05 | 0.929 | Se 96% |
| 53 | 5.85 to 6.13 | 0.12 | 0.12 | 0.928 | Se 89% |
| 54 | 5.95 to 6.31 | −0.17 | 0.10 | 0.924 | Se 81% |
| 55 | 6.38 to 6.52 | 0.27 | 0.04 | 0.916 | Se 96% |
| 56 | 6.39 to 6.58 | 0.23 | 0.06 | 0.915 | Se 95% |
| 57 | 6.57 to 6.65 | 0.19 | 0.05 | 0.912 | Se 95% |
| 58 | 6.64 to 6.78 | 0.08 | 0.06 | 0.909 | Se 94% |
| 59 | 6.83 to 7.02 | 0.26 | 0.05 | 0.903 | Se 70% |
| 60 | 6.89 to 7.07 | 0.28 | 0.05 | 0.902 | Se 67% |
| 61 | 7.00 to 7.09 | 0.18 | 0.06 | 0.901 | Se 89% |
| 62 | 7.02 to 7.11 | 0.10 | 0.09 | 0.899 | Se 92% |
| 63 | 7.09 to 7.39 | 0.22 | 0.07 | 0.895 | Se 65% |
| 64 | 7.11 to 7.42 | 0.16 | 0.10 | 0.893 | Se 64% |
| 65 | 7.50 to 7.66 | 0.08 | 0.05 | 0.887 | Se 58% |
| 66 | 7.52 to 7.74 | 0.03 | 0.13 | 0.886 | Se 58% |
| 67 | 10.49 to 10.52 | 0.09 | 0.01 | 0.795 | Si 82% |
| 68 | 10.55 to 10.59 | −0.01 | 0.02 | 0.792 | Si 82% |
| 69 | 11.82 to 12.03 | 0.23 | 0.12 | 0.746 | Si 81% |
| 70 | 11.91 to 12.18 | 0.19 | 0.10 | 0.741 | Si 81% |
| 71 | 12.07 to 12.31 | 0.25 | 0.09 | 0.734 | Si 82% |
| 72 | 12.22 to 12.42 | 0.23 | 0.06 | 0.729 | Si 82% |
| 73 | 12.40 to 12.55 | 0.17 | 0.04 | 0.725 | Si 81% |
| 74 | 12.47 to 12.63 | 0.16 | 0.02 | 0.721 | Si 80% |
| 75 | 12.54 to 12.89 | 0.20 | 0.09 | 0.715 | Si 83% |
| 76 | 12.74 to 13.14 | 0.15 | 0.11 | 0.708 | Si 83% |
| 77 | 13.06 to 13.29 | 0.11 | 0.15 | 0.699 | Si 84% |
| 78 | 13.27 to 13.49 | 0.11 | 0.08 | 0.691 | Si 84% |
| 79 | 13.47 to 13.92 | 0.10 | 0.19 | 0.677 | Si 82% |
| 80 | 13.93 to 14.15 | 0.03 | 0.09 | 0.669 | Si 83% |
| 81 | 14.09 to 14.24 | 0.10 | 0.06 | 0.663 | Si 84% |
| 82 | 14.20 to 14.45 | 0.04 | 0.05 | 0.656 | Si 83% |
| 83 | 14.36 to 14.57 | 0.07 | 0.07 | 0.651 | Si 84% |
| 84 | 14.62 to 16.57 | −1.00 | 1.87 | 0.627 | Si 83% |

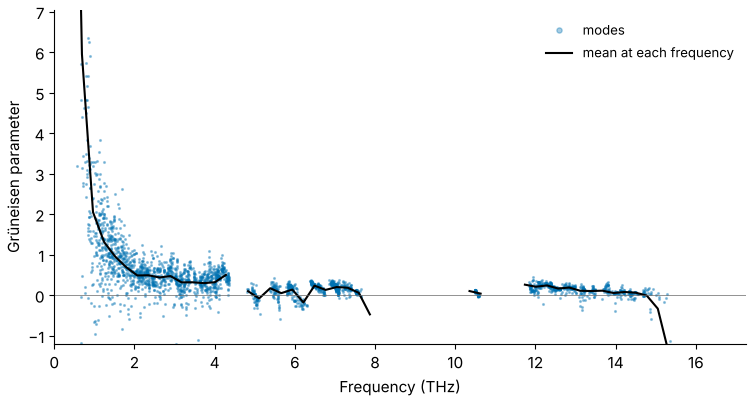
The volume Grüneisen parameters of 2,500 modes of ordering F2-1 picked at random from the mesh, of which 36 lie outside the plot. A positive one softens as the crystal swells. Modes with a negative one hold 9.4% of the heat capacity at 300 K.

#### Expansion to first order

Warming at a fixed cell builds up a thermal pressure, positive in compression, whose slope with temperature is Σ c·γᵢ/V over the modes, where c is a mode's heat capacity. Letting the cell yield turns that into α = S·Σ c·γ/V. At 300 K, Cv = 2.7256 k per atom and V = 26.442 Å³ per atom, so Cv/V = 1.4232 MPa/K.

| Direction | γ, weighted by heat capacity | Thermal pressure's slope (MPa/K) | α (10⁻⁶/K) |
| --- | --- | --- | --- |
| xx | 0.746 | 1.062 | 11.73 |
| yy | 0.765 | 1.089 | 14.40 |
| zz | 0.667 | 0.949 | 21.62 |
| yz | −0.003 | −0.004 | −10.39 |
| xz | −0.056 | −0.080 | 2.81 |
| xy | 0.036 | 0.051 | 4.17 |

The first three add up to a volume coefficient of 47.7×10⁻⁶/K, and the shears are engineering strains. The tensor's principal values are 9.2, 14.2, 24.3×10⁻⁶/K. Zero-point motion alone swells the static cell by 0.19% in volume. The heat capacity at constant pressure adds T·V·α·C·α, which is 0.0280 k per atom at 300 K.

| T (K) | γ = αBV/Cv | α along a (10⁻⁶/K) | along b | along c | α volume | Volume over the static one (%) | Cp (J/(K mol of atoms)) |
| --- | --- | --- | --- | --- | --- | --- | --- |
| 30 | 1.912 | 8.78 | 12.89 | 11.88 | 31.82 | 0.242 | 5.534 |
| 40 | 1.567 | 9.42 | 13.73 | 14.44 | 36.05 | 0.276 | 7.653 |
| 50 | 1.366 | 9.88 | 14.24 | 16.09 | 38.82 | 0.314 | 9.459 |
| 75 | 1.098 | 10.61 | 14.90 | 18.25 | 42.65 | 0.416 | 12.930 |
| 100 | 0.964 | 11.04 | 15.21 | 19.26 | 44.55 | 0.525 | 15.409 |
| 125 | 0.881 | 11.30 | 15.37 | 19.84 | 45.66 | 0.638 | 17.284 |
| 150 | 0.826 | 11.47 | 15.45 | 20.21 | 46.35 | 0.753 | 18.740 |
| 200 | 0.758 | 11.64 | 15.52 | 20.66 | 47.13 | 0.987 | 20.777 |
| 250 | 0.721 | 11.71 | 15.53 | 20.92 | 47.52 | 1.224 | 22.058 |
| 300 | 0.699 | 11.74 | 15.53 | 21.07 | 47.74 | 1.462 | 22.895 |
| 350 | 0.685 | 11.76 | 15.52 | 21.17 | 47.88 | 1.701 | 23.468 |
| 400 | 0.675 | 11.77 | 15.52 | 21.24 | 47.96 | 1.941 | 23.877 |
| 450 | 0.669 | 11.77 | 15.51 | 21.29 | 48.02 | 2.181 | 24.183 |
| 500 | 0.664 | 11.78 | 15.50 | 21.33 | 48.07 | 2.421 | 24.419 |
| 600 | 0.657 | 11.78 | 15.50 | 21.37 | 48.12 | 2.902 | 24.762 |
| 700 | 0.654 | 11.78 | 15.49 | 21.40 | 48.15 | 3.383 | 25.006 |
| 800 | 0.651 | 11.78 | 15.49 | 21.42 | 48.18 | 3.865 | 25.194 |
| 900 | 0.649 | 11.78 | 15.48 | 21.44 | 48.19 | 4.347 | 25.348 |
| 1000 | 0.648 | 11.78 | 15.48 | 21.45 | 48.20 | 4.829 | 25.482 |

Under 30 K the mesh is too coarse for the few modes that count.

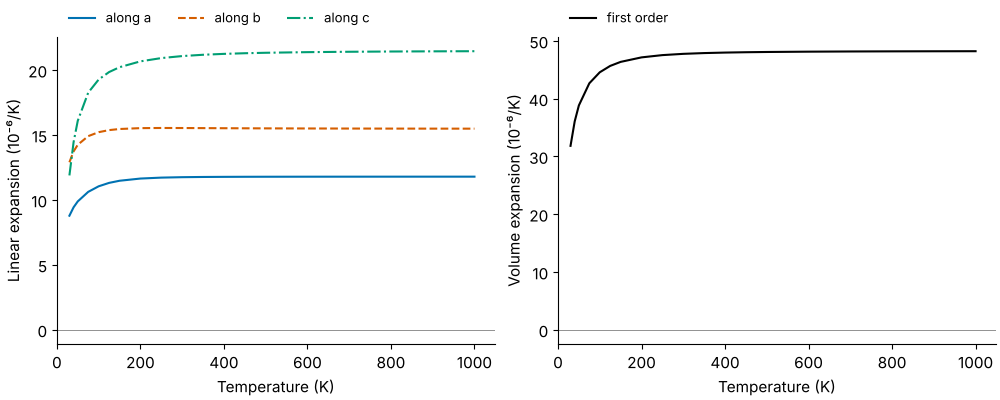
The coefficients of thermal expansion of ordering F2-1, along the conventional cell's axes to first order (left) and of its volume (right).

#### The quasi-harmonic approximation over volume

At each of these volumes the cell's shape and the atoms were relaxed in the static potential, and the phonons were calculated again. Energies are in meV per atom, the static one being measured from the static minimum.

| Change (%) | Volume (Å³/atom) | Static energy | Static pressure (GPa) | Lowest mode (THz) | Mean (THz) | Phonons' free energy at 0 K | 300 K | 600 K | 900 K | In the fit |
| --- | --- | --- | --- | --- | --- | --- | --- | --- | --- | --- |
| −3.5 | 25.516 | 1.03 | 0.717 | 0.99i | 5.675 | 35.21 | −26.94 | −167.31 | −346.93 | no |
| −2.0 | 25.913 | 0.70 | 0.427 | 0.16i | 5.637 | 34.97 | −28.56 | −170.63 | −351.98 | no |
| −1.0 | 26.178 | 0.17 | 0.213 | 0.23i | 5.626 | 34.90 | −29.00 | −171.49 | −353.25 | no |
| 0.0 | 26.442 | 0.00 | 0.000 | 0.45i | 5.615 | 34.83 | −29.40 | −172.22 | −354.32 | no |
| 1.0 | 26.706 | 0.17 | −0.203 | 0.59i | 5.605 | 34.77 | −29.70 | −172.76 | −355.07 | no |
| 2.0 | 26.971 | 0.66 | −0.394 | 0.77i | 5.594 | 34.70 | −29.89 | −173.01 | −355.35 | no |
| 3.5 | 27.367 | 1.96 | −0.650 | 0.95i | 5.576 | 34.60 | −30.34 | −173.81 | −356.45 | no |
| 5.0 | 27.764 | 3.85 | −0.864 | 1.02i | 5.560 | 34.50 | −30.76 | −174.56 | −357.51 | no |
| 7.0 | 28.293 | 7.07 | −1.073 | 1.11i | 5.543 | 34.40 | −31.22 | −175.41 | −358.73 | no |
| 9.5 | 28.954 | 11.73 | −1.121 | 1.24i | 5.536 | 34.36 | −31.40 | −175.65 | −358.99 | no |

Modes that are imaginary or under 0.1 THz are left out of the sums, and take their entropy with them. So the fit uses the longest run of volumes round the static one in which a real lowest mode keeps a third of its frequency, the share that is left out changes by under 0.05%, the cell relaxed, and the results lie on smooth curves.

Fewer than five volumes remain, or the least free energy lies outside them even at 0 K, so this route gives no value.

#### Error bars

The first-order calculation was repeated with a supercell of 644 atoms, a mesh of 10×10×2 and strains of ±1.0%. Its lowest mode is 0.71i THz. At 300 K the two runs give the following.

| Run | α along a (10⁻⁶/K) | along b | along c | α volume | γ = αBV/Cv | Static B (GPa) | Cp (J/(K mol of atoms)) | Entropy (J/(K mol of atoms)) |
| --- | --- | --- | --- | --- | --- | --- | --- | --- |
| Main | 11.74 | 15.53 | 21.07 | 47.74 | 0.70 | 20.84 | 22.89 | 36.89 |
| Repeated | 15.59 | 20.60 | 21.21 | 55.42 | 0.81 | 20.77 | 22.96 | 36.88 |

| Value | Source | Arithmetic | Change |
| --- | --- | --- | --- |
| Volume expansion, first order (10⁻⁶/K) | supercell, mesh and strain | 55.42 − 47.74 | 7.68 |
| Grüneisen parameter, αBV/Cv | supercell, mesh and strain | 0.81 − 0.70 | 0.11 |
| Cp (J/(K mol of atoms)) | supercell, mesh and strain | 22.96 − 22.89 | 0.07 |
| Cp (J/(K mol of atoms)) | the expansion's bar | 2 × 7.68/47.74 × 0.23, which is Cp − Cv | 0.07 |
| Vibrational entropy (J/(K mol of atoms)) | supercell, mesh and strain | 36.88 − 36.89 | −0.01 |
| Static bulk modulus (GPa) | supercell, mesh and strain | 20.77 − 20.84 | −0.07 |

A value's bar is the root of the sum of the squares of its changes, and at least one in the last place that is printed.

### The polymorph's values

| At 300 K | Value | Error bar | The bar covers |
| --- | --- | --- | --- |
| Volume expansion, first order (10⁻⁶/K) | 47.7 | ±7.7 | supercell, mesh and strain |
| Grüneisen parameter, αBV/Cv | 0.70 | ±0.11 | supercell, mesh and strain |
| Cp (J/(K mol of atoms)) | 22.89 | ±0.10 | supercell, mesh and strain; the expansion's bar |
| Vibrational entropy (J/(K mol of atoms)) | 36.89 | ±0.01 | supercell, mesh and strain |
| Static bulk modulus (GPa) | 20.8 | ±0.1 | supercell, mesh and strain |
| Cp (J/(g K)) | 0.288 | ±0.001 | supercell, mesh and strain; the expansion's bar |
| Debye temperature of the hot limit, from the mean square frequency (K) | 438 | not calculated | nothing |

The linear expansion of ordering F2-1 at 300 K, to first order and in 10⁻⁶/K, is:

| Run | Along a | Along b | Along c | Least principal value | Middle | Greatest |
| --- | --- | --- | --- | --- | --- | --- |
| Main | 11.7 | 15.5 | 21.1 | 9.2 | 14.2 | 24.3 |
| Repeated with other settings | 15.6 | 20.6 | 21.2 | 7.9 | 20.2 | 27.4 |

As a test, six supercells were drawn from the harmonic phonons' own distribution of displacements, with zero-point motion. This is the rms force that the harmonic constants miss in them, as a share of the whole, at the first of 100, 300 and 600 K where it passes 40%. The test's supercell is smaller than the phonons', and has harmonic constants of its own. A large share need not shift an element's mean frequency much.

| T (K) | All atoms of ordering F2-1 | Si | Se | Sn | Hg |
| --- | --- | --- | --- | --- | --- |
| 300 | 25% | 23% | 25% | 23% | 45% |

Ordering F2-5's thermal expansion couldn't be calculated. To first order, warming to 300 K would strain it by 1.3% in the mean and 3.6% along one direction, and that theory is used only up to 1.7% and 3%. On the 12×6×4 mesh that gives the expansion, which can miss softer modes between its points, its lowest interpolated branch reaches 0.38i THz, and so soft a branch can make the strains from warming far too large. No bar covers anharmonicity beyond the quasi-harmonic level or the functional's error. For ordering F2-1 the route over volume gave too little to compare with, so the expansion's bar lacks the two theories' difference, which may be its largest part. With the force constants interpolated between the supercell's own wave vectors, ordering F2-1 has imaginary modes down to 0.47i THz, which are left out of any sum that meets them. At q = (5/37, 2/37, 10/37) in the conventional cell's reciprocal axes, interpolation gives 0.47i THz, and a supercell that holds that wave vector gives 0.38 THz. So that mode is an artefact of the interpolation. False softness tends to overstate the atoms' thermal motion, and makes other values that hang on the lowest modes less sure. For Hg in ordering F2-1 45% of the rms force isn't harmonic at 300 K, so that element's motion is rough from there. No separate long-range electric term is added to the phonons, so the splitting of longitudinal from transverse optical modes is missing at Γ and rough near it. Values above room temperature assume that the phase survives.

## Thermal conductivity of the lattice of polymorph F2

The phonons here are calculated in the learned interatomic potential that was used for the structure search.

Phonons carry heat in two ways. Each mode travels as a particle until it is scattered, which gives κ = Σ c·v·v·τ/V from its heat capacity c, group velocity v and lifetime τ. Where branches lie closer together than their widths, heat also passes between them like a wave. That second part, the coherence, comes from the terms of the Green–Kubo formula that join two different branches at one wave vector, each weighted by a Lorentzian of their difference in frequency with the sum of their widths. It is negligible in simple crystals, but its share grows with temperature, and it can dominate in large or soft cells. Both need the modes' widths, and so the cubic part of the energy.

Polymorph F2 is an ensemble of orderings. The values are for ordering F2-1 (P1, 28 atoms) and ordering F2-5 (P1, 56 atoms), which stand for 92% and 8% of its weight at 300 K, each for itself and for any uncalculated orderings that are assigned to it. Its values are their averages with those weights, scaled to add up to one, at every temperature, and a spread is their weighted standard deviation. Each is a periodic ordering, so disorder within a crystal isn't included.

### Ordering F2-1

The structure (28 atoms in the primitive cell) is at rest in the potential, and its harmonic constants come from a supercell of 1736 atoms.

#### How anharmonic it is

Six supercells were drawn at each temperature from the harmonic phonons' own distribution of displacements, with zero-point motion and without modes under 0.3 THz. The measure is the rms of the force that the harmonic constants miss, over the rms of the whole force. The test's supercell is smaller than the phonons', and has harmonic constants of its own. Perturbation theory is taken here to be rough where that passes 0.4.

| T (K) | All atoms | Si | Se | Sn | Hg |
| --- | --- | --- | --- | --- | --- |
| 100 | 0.153 | 0.141 | 0.159 | 0.126 | 0.258 |
| 300 | 0.255 | 0.233 | 0.252 | 0.228 | 0.446 |
| 600 | 0.358 | 0.306 | 0.351 | 0.297 | 0.654 |

#### Third-order force constants

Each atom of the primitive cell was moved by ±0.03 Å along each axis, together with each atom within 6.55 Å of it, in a supercell of 196 atoms. That took 41,472 supercells. From the force F on a third atom, Φ = −[F(+,+) − F(+,−) − F(−,+) + F(−,−)]/(4h²), where h is the step. The constants were kept for the 22,486 ordered sets of three atoms, the first in the primitive cell, that all lie within that range of one another. They should not depend on the order of the three, and averaging over the orders changed them by 0.79%. They should also sum to zero over any one atom, since moving the whole crystal costs nothing. The cut-off breaks that rule slightly, and restoring it changed them by 1.43%.

#### Widths

A mode decays into two others, or merges with one, at a rate given by the golden rule, and its width is that rate over 2π. The sum runs over a mesh of 216 wave vectors, of which 109 are distinct, with tetrahedra for the conservation of energy. Natural isotopes add a width that doesn't depend on temperature. Widths here are full widths in THz, and a lifetime is τ = 1/(2π × width). These are the optical modes at Γ. The rule fails for a mode that is wider than its frequency, and overstates the isotopes' width in a flat branch. No separate long-range electric term is added to the phonons, so the splitting of longitudinal from transverse optical modes is missing at Γ and rough near it.

| Mode | THz | Width at 100 K | 300 K | 600 K | From isotopes | Lifetime at 300 K (ps) |
| --- | --- | --- | --- | --- | --- | --- |
| 4 | 0.57 | 0.0625 | 0.1890 | 0.3784 | 0.0000 | 0.842 |
| 5 | 0.66 | 0.0422 | 0.1274 | 0.2550 | 0.0000 | 1.25 |
| 6 | 0.71 | 0.1181 | 0.3557 | 0.7118 | 0.0000 | 0.447 |
| 7 | 0.76 | 0.0419 | 0.1263 | 0.2528 | 0.0000 | 1.26 |
| 8 | 0.84 | 0.0247 | 0.0774 | 0.1556 | 0.0001 | 2.05 |
| 9 | 0.87 | 0.0503 | 0.1554 | 0.3118 | 0.0001 | 1.02 |
| 10 | 1.11 | 0.0136 | 0.0427 | 0.0858 | 0.0002 | 3.72 |
| 11 | 1.15 | 0.0263 | 0.0818 | 0.1642 | 0.0002 | 1.94 |
| 12 | 1.18 | 0.0295 | 0.0904 | 0.1812 | 0.0004 | 1.75 |
| 13 | 1.24 | 0.0125 | 0.0389 | 0.0782 | 0.0004 | 4.05 |
| 14 | 1.26 | 0.0775 | 0.2335 | 0.4673 | 0.0002 | 0.681 |
| 15 | 1.38 | 0.0201 | 0.0618 | 0.1239 | 0.0004 | 2.56 |
| 16 | 1.49 | 0.0234 | 0.0715 | 0.1433 | 0.0009 | 2.20 |
| 17 | 1.56 | 0.0540 | 0.1644 | 0.3295 | 0.0015 | 0.959 |
| 18 | 1.74 | 0.0090 | 0.0293 | 0.0594 | 0.0012 | 5.22 |
| 19 | 1.82 | 0.0222 | 0.0687 | 0.1382 | 0.0006 | 2.30 |
| 20 | 1.94 | 0.0249 | 0.0782 | 0.1574 | 0.0019 | 1.99 |
| 21 | 2.00 | 0.0228 | 0.0704 | 0.1413 | 0.0012 | 2.22 |
| 22 | 2.25 | 0.0115 | 0.0353 | 0.0708 | 0.0053 | 3.92 |
| 23 | 2.29 | 0.0191 | 0.0582 | 0.1167 | 0.0023 | 2.63 |
| 24 | 2.35 | 0.0202 | 0.0616 | 0.1234 | 0.0038 | 2.43 |
| 25 | 2.38 | 0.0319 | 0.0986 | 0.1980 | 0.0001 | 1.61 |
| 26 | 2.49 | 0.0164 | 0.0500 | 0.1003 | 0.0034 | 2.98 |
| 27 | 2.54 | 0.0208 | 0.0641 | 0.1287 | 0.0024 | 2.39 |
| 28 | 2.58 | 0.0173 | 0.0553 | 0.1114 | 0.0017 | 2.80 |
| 29 | 2.74 | 0.0447 | 0.1381 | 0.2771 | 0.0058 | 1.11 |
| 30 | 2.86 | 0.0185 | 0.0572 | 0.1149 | 0.0013 | 2.72 |
| 31 | 2.93 | 0.0312 | 0.0966 | 0.1939 | 0.0028 | 1.60 |
| 32 | 3.02 | 0.0278 | 0.0859 | 0.1725 | 0.0036 | 1.78 |
| 33 | 3.11 | 0.0254 | 0.0778 | 0.1561 | 0.0044 | 1.94 |
| 34 | 3.17 | 0.0179 | 0.0558 | 0.1122 | 0.0052 | 2.61 |
| 35 | 3.27 | 0.0212 | 0.0660 | 0.1329 | 0.0010 | 2.37 |
| 36 | 3.34 | 0.0511 | 0.1596 | 0.3208 | 0.0061 | 0.960 |
| 37 | 3.50 | 0.0641 | 0.2025 | 0.4082 | 0.0116 | 0.743 |
| 38 | 3.65 | 0.0325 | 0.0988 | 0.1982 | 0.0101 | 1.46 |
| 39 | 3.79 | 0.0514 | 0.1536 | 0.3074 | 0.0048 | 1.00 |
| 40 | 3.96 | 0.0297 | 0.0890 | 0.1782 | 0.0061 | 1.67 |
| 41 | 4.03 | 0.0283 | 0.0848 | 0.1698 | 0.0093 | 1.69 |
| 42 | 4.10 | 0.0355 | 0.1061 | 0.2123 | 0.0071 | 1.41 |
| 43 | 4.13 | 0.0185 | 0.0582 | 0.1171 | 0.0023 | 2.63 |
| 44 | 4.18 | 0.0486 | 0.1433 | 0.2861 | 0.0118 | 1.03 |
| 45 | 4.27 | 0.0336 | 0.1009 | 0.2019 | 0.0061 | 1.49 |
| 46 | 4.33 | 0.0970 | 0.2845 | 0.5679 | 0.0568 | 0.466 |
| 47 | 4.90 | 0.0408 | 0.1227 | 0.2460 | 0.0163 | 1.14 |
| 48 | 5.00 | 0.0382 | 0.1160 | 0.2327 | 0.0130 | 1.23 |
| 49 | 5.49 | 0.0307 | 0.0920 | 0.1849 | 0.0210 | 1.41 |
| 50 | 5.58 | 0.0318 | 0.0941 | 0.1887 | 0.0785 | 0.922 |
| 51 | 5.83 | 0.0196 | 0.0607 | 0.1224 | 0.0257 | 1.84 |
| 52 | 5.84 | 0.0162 | 0.0527 | 0.1074 | 0.0248 | 2.05 |
| 53 | 6.04 | 0.0501 | 0.1421 | 0.2828 | 0.0164 | 1.00 |
| 54 | 6.28 | 0.1319 | 0.3825 | 0.7630 | 0.0271 | 0.388 |
| 55 | 6.51 | 0.0164 | 0.0635 | 0.1324 | 0.0351 | 1.61 |
| 56 | 6.56 | 0.0172 | 0.0539 | 0.1094 | 0.0271 | 1.96 |
| 57 | 6.66 | 0.0139 | 0.0472 | 0.0972 | 0.0033 | 3.15 |
| 58 | 6.70 | 0.0149 | 0.0499 | 0.1025 | 0.0337 | 1.90 |
| 59 | 6.84 | 0.0104 | 0.0292 | 0.0581 | 0.0014 | 5.20 |
| 60 | 6.89 | 0.0110 | 0.0304 | 0.0604 | 0.0157 | 3.45 |
| 61 | 7.01 | 0.0157 | 0.0481 | 0.0973 | 0.1790 | 0.701 |
| 62 | 7.04 | 0.0102 | 0.0300 | 0.0605 | 0.0280 | 2.74 |
| 63 | 7.09 | 0.0119 | 0.0377 | 0.0764 | 0.0738 | 1.43 |
| 64 | 7.10 | 0.0247 | 0.0962 | 0.2003 | 0.0628 | 1.00 |
| 65 | 7.58 | 0.0117 | 0.0395 | 0.0817 | 0.0551 | 1.68 |
| 66 | 7.67 | 0.0114 | 0.0345 | 0.0699 | 0.0132 | 3.34 |
| 67 | 10.51 | 0.0403 | 0.1126 | 0.2255 | 0.2771 | 0.408 |
| 68 | 10.59 | 0.1259 | 0.2991 | 0.5833 | 0.1808 | 0.332 |
| 69 | 11.95 | 0.0171 | 0.0607 | 0.1245 | 0.0352 | 1.66 |
| 70 | 11.99 | 0.0237 | 0.0828 | 0.1698 | 0.0113 | 1.69 |
| 71 | 12.06 | 0.0724 | 0.1811 | 0.3558 | 0.0230 | 0.780 |
| 72 | 12.37 | 0.0494 | 0.1162 | 0.2264 | 0.0418 | 1.01 |
| 73 | 12.40 | 0.0334 | 0.0841 | 0.1655 | 0.0399 | 1.28 |
| 74 | 12.48 | 0.0446 | 0.1086 | 0.2124 | 0.2543 | 0.439 |
| 75 | 12.53 | 0.0378 | 0.0986 | 0.1949 | 0.0540 | 1.04 |
| 76 | 12.81 | 0.0796 | 0.2293 | 0.4574 | 0.0267 | 0.622 |
| 77 | 13.08 | 0.0437 | 0.1272 | 0.2544 | 0.0027 | 1.22 |
| 78 | 13.25 | 0.0427 | 0.1164 | 0.2303 | 0.0035 | 1.33 |
| 79 | 13.44 | 0.0573 | 0.1601 | 0.3178 | 0.1408 | 0.529 |
| 80 | 13.91 | 0.1479 | 0.3559 | 0.6911 | 0.0022 | 0.444 |
| 81 | 14.20 | 0.0638 | 0.1463 | 0.2820 | 0.0714 | 0.731 |
| 82 | 14.23 | 0.0567 | 0.1311 | 0.2528 | 0.0169 | 1.08 |
| 83 | 14.34 | 0.0544 | 0.1279 | 0.2471 | 0.0497 | 0.897 |
| 84 | 14.49 | 0.0435 | 0.1069 | 0.2080 | 0.0427 | 1.06 |

Over the whole mesh at 300 K, with the branches numbered by frequency and the means weighted by heat capacity:

| Branch | Mean THz | Heat capacity (kJ/(m³ K)) | Mean speed (km/s) | Mean width (THz) | Particle conductivity (mW/(m K)) |
| --- | --- | --- | --- | --- | --- |
| 1 | 0.61 | 17.7 | 1.189 | 0.1086 | 80.0 |
| 2 | 0.76 | 18.4 | 0.794 | 0.0528 | 50.5 |
| 3 | 0.85 | 18.5 | 0.656 | 0.0555 | 23.1 |
| 4 | 0.93 | 18.6 | 0.658 | 0.0538 | 21.1 |
| 5 | 1.01 | 18.6 | 0.607 | 0.0501 | 14.4 |
| 6 | 1.08 | 18.6 | 0.542 | 0.0538 | 8.1 |
| 7 | 1.14 | 18.6 | 0.560 | 0.0525 | 9.6 |
| 8 | 1.21 | 18.6 | 0.564 | 0.0524 | 8.8 |
| 9 | 1.27 | 18.6 | 0.510 | 0.0523 | 9.9 |
| 10 | 1.33 | 18.6 | 0.479 | 0.0438 | 8.3 |
| 11 | 1.39 | 18.6 | 0.495 | 0.0457 | 8.6 |
| 12 | 1.45 | 18.6 | 0.458 | 0.0589 | 5.7 |
| 13 | 1.51 | 18.6 | 0.445 | 0.0535 | 5.5 |
| 14 | 1.58 | 18.5 | 0.381 | 0.0552 | 3.9 |
| 15 | 1.64 | 18.5 | 0.418 | 0.0583 | 4.2 |
| 16 | 1.70 | 18.5 | 0.410 | 0.0571 | 4.1 |
| 17 | 1.79 | 18.5 | 0.413 | 0.0594 | 4.0 |
| 18 | 1.87 | 18.5 | 0.339 | 0.0581 | 2.4 |
| 19 | 1.96 | 18.5 | 0.331 | 0.0649 | 2.0 |
| 20 | 2.03 | 18.5 | 0.316 | 0.0608 | 2.4 |
| 21 | 2.13 | 18.5 | 0.331 | 0.0567 | 2.6 |
| 22 | 2.20 | 18.5 | 0.303 | 0.0530 | 2.2 |
| 23 | 2.28 | 18.4 | 0.283 | 0.0558 | 2.0 |
| 24 | 2.33 | 18.4 | 0.226 | 0.0512 | 1.2 |
| 25 | 2.44 | 18.4 | 0.231 | 0.0728 | 0.9 |
| 26 | 2.51 | 18.4 | 0.249 | 0.0612 | 1.2 |
| 27 | 2.59 | 18.4 | 0.248 | 0.0919 | 0.9 |
| 28 | 2.68 | 18.4 | 0.271 | 0.0935 | 0.9 |
| 29 | 2.76 | 18.3 | 0.257 | 0.0942 | 0.9 |
| 30 | 2.86 | 18.3 | 0.238 | 0.0698 | 1.0 |
| 31 | 2.95 | 18.3 | 0.273 | 0.1038 | 1.6 |
| 32 | 3.03 | 18.3 | 0.222 | 0.0833 | 0.8 |
| 33 | 3.11 | 18.3 | 0.226 | 0.0865 | 0.8 |
| 34 | 3.16 | 18.3 | 0.249 | 0.0980 | 0.7 |
| 35 | 3.28 | 18.2 | 0.227 | 0.1190 | 0.5 |
| 36 | 3.35 | 18.2 | 0.212 | 0.1267 | 0.5 |
| 37 | 3.51 | 18.2 | 0.186 | 0.2084 | 0.2 |
| 38 | 3.65 | 18.1 | 0.186 | 0.1121 | 0.5 |
| 39 | 3.76 | 18.1 | 0.295 | 0.0949 | 1.2 |
| 40 | 3.85 | 18.1 | 0.257 | 0.0999 | 1.0 |
| 41 | 3.91 | 18.1 | 0.295 | 0.1162 | 1.2 |
| 42 | 3.99 | 18.0 | 0.249 | 0.0988 | 0.9 |
| 43 | 4.03 | 18.0 | 0.222 | 0.1113 | 0.6 |
| 44 | 4.09 | 18.0 | 0.197 | 0.1414 | 0.3 |
| 45 | 4.20 | 18.0 | 0.202 | 0.1345 | 0.4 |
| 46 | 4.32 | 17.9 | 0.148 | 0.2692 | 0.1 |
| 47 | 4.92 | 17.7 | 0.245 | 0.1520 | 0.4 |
| 48 | 5.03 | 17.7 | 0.238 | 0.1345 | 0.5 |
| 49 | 5.46 | 17.5 | 0.238 | 0.1204 | 0.6 |
| 50 | 5.56 | 17.5 | 0.211 | 0.1600 | 0.4 |
| 51 | 5.83 | 17.4 | 0.231 | 0.1355 | 0.4 |
| 52 | 5.88 | 17.3 | 0.165 | 0.1022 | 0.3 |
| 53 | 5.96 | 17.3 | 0.332 | 0.1307 | 1.1 |
| 54 | 6.11 | 17.2 | 0.425 | 0.2553 | 0.8 |
| 55 | 6.45 | 17.1 | 0.169 | 0.0849 | 0.4 |
| 56 | 6.48 | 17.1 | 0.211 | 0.0886 | 0.6 |
| 57 | 6.60 | 17.0 | 0.100 | 0.1571 | 0.1 |
| 58 | 6.71 | 17.0 | 0.156 | 0.1537 | 0.2 |
| 59 | 6.94 | 16.8 | 0.218 | 0.0806 | 1.0 |
| 60 | 6.98 | 16.8 | 0.205 | 0.0808 | 0.6 |
| 61 | 7.03 | 16.8 | 0.125 | 0.2010 | 0.3 |
| 62 | 7.08 | 16.8 | 0.104 | 0.2986 | 0.1 |
| 63 | 7.27 | 16.7 | 0.341 | 0.0555 | 2.9 |
| 64 | 7.32 | 16.7 | 0.379 | 0.0542 | 3.6 |
| 65 | 7.55 | 16.5 | 0.186 | 0.1537 | 0.5 |
| 66 | 7.58 | 16.5 | 0.219 | 0.1378 | 0.9 |
| 67 | 10.50 | 14.8 | 0.045 | 0.8342 | 0.0 |
| 68 | 10.57 | 14.8 | 0.050 | 0.9913 | 0.0 |
| 69 | 11.90 | 13.9 | 0.322 | 0.1794 | 0.7 |
| 70 | 12.04 | 13.8 | 0.485 | 0.1550 | 1.3 |
| 71 | 12.21 | 13.7 | 0.497 | 0.1241 | 2.1 |
| 72 | 12.36 | 13.6 | 0.328 | 0.1374 | 0.9 |
| 73 | 12.48 | 13.5 | 0.155 | 0.3065 | 0.2 |
| 74 | 12.58 | 13.4 | 0.143 | 0.2337 | 0.1 |
| 75 | 12.76 | 13.3 | 0.487 | 0.1376 | 1.8 |
| 76 | 12.93 | 13.2 | 0.593 | 0.1824 | 2.1 |
| 77 | 13.19 | 13.0 | 0.317 | 0.2326 | 0.6 |
| 78 | 13.42 | 12.9 | 0.306 | 0.2064 | 0.5 |
| 79 | 13.78 | 12.6 | 0.382 | 0.2452 | 1.1 |
| 80 | 14.01 | 12.5 | 0.282 | 0.2070 | 0.6 |
| 81 | 14.17 | 12.4 | 0.232 | 0.2644 | 0.2 |
| 82 | 14.35 | 12.2 | 0.256 | 0.2388 | 0.4 |
| 83 | 14.48 | 12.1 | 0.306 | 0.1906 | 0.4 |
| 84 | 15.12 | 11.7 | 2.376 | 0.1753 | 40.7 |

The heat capacity comes to 1.42 MJ/(m³ K), and the last column to 0.371 W/(m K). The mean mode moves at 0.34 km/s and has a width of 0.13 THz, against a mean spacing between branches of 16.57/84 = 0.20 THz. Weighted by the particle conductivity, the median speed is 1.58 km/s, the median lifetime 4.2 ps and the median mean free path 5.8 nm.

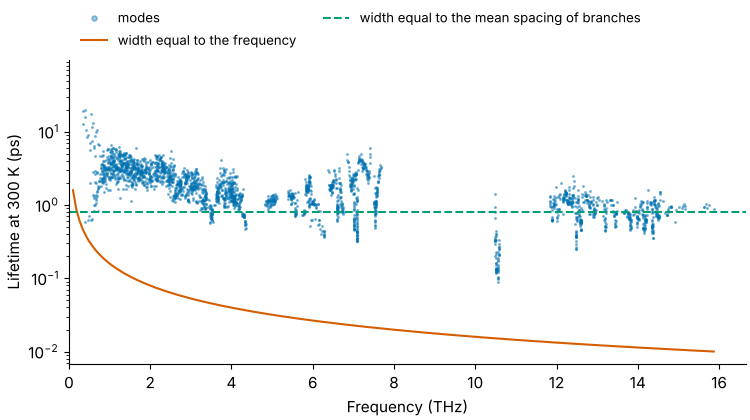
The lifetimes at 300 K of 2,500 modes of ordering F2-1, picked at random from the mesh's distinct wave vectors. Modes below the dashed line overlap their neighbours, as do some above it where branches crowd. Below the solid line a mode would hardly oscillate, and none of those drawn lies there.

#### The conductivity

Conductivities are in W/(m K). x, y and z are the Cartesian axes in which the conventional cell's unit vectors are a = (−1.000, −0.002, −0.003), b = (−0.497, −0.868, −0.001), c = (−0.170, −0.019, 0.985).

| T (K) | xx | yy | zz | yz | xz | xy | Mean as particles | Mean between branches | Mean in total | Width ÷ frequency, capped at 100%, mean by heat capacity |
| --- | --- | --- | --- | --- | --- | --- | --- | --- | --- | --- |
| 50 | 2.004 | 2.605 | 0.957 | −0.182 | −0.054 | 0.336 | 1.820 | 0.035 | 1.855 | 0.6% |
| 100 | 1.110 | 1.382 | 0.519 | −0.076 | −0.038 | 0.156 | 0.927 | 0.077 | 1.004 | 1.1% |
| 150 | 0.849 | 1.021 | 0.405 | −0.044 | −0.036 | 0.100 | 0.650 | 0.108 | 0.758 | 1.5% |
| 200 | 0.731 | 0.855 | 0.358 | −0.027 | −0.037 | 0.072 | 0.515 | 0.133 | 0.648 | 1.9% |
| 300 | 0.611 | 0.688 | 0.316 | −0.010 | −0.040 | 0.044 | 0.371 | 0.167 | 0.538 | 2.8% |
| 400 | 0.544 | 0.598 | 0.297 | −0.002 | −0.042 | 0.031 | 0.291 | 0.189 | 0.480 | 3.6% |
| 500 | 0.501 | 0.542 | 0.287 | 0.004 | −0.044 | 0.023 | 0.238 | 0.205 | 0.443 | 4.5% |
| 600 | 0.471 | 0.503 | 0.282 | 0.008 | −0.045 | 0.018 | 0.202 | 0.217 | 0.419 | 5.4% |
| 750 | 0.441 | 0.465 | 0.278 | 0.012 | −0.046 | 0.013 | 0.164 | 0.231 | 0.395 | 6.6% |
| 900 | 0.422 | 0.440 | 0.277 | 0.014 | −0.047 | 0.010 | 0.138 | 0.242 | 0.380 | 7.9% |

At 300 K the principal values are 0.311, 0.594 and 0.710, and the terms between branches give 31% of the mean. From 300 to 600 K the mean goes as T to the power −0.36, where particles with a classical heat capacity would give −1. The value at 50 K hangs on few modes, and is the least sure.

With the heat capacity C, the mean conductivity gives the diffusivity κ/C, which sets how fast a change of temperature spreads, and the effusivity √(κC), which sets how much heat a surface takes up.

| T (K) | κ (W/(m K)) | C (MJ/(m³ K)) | Diffusivity (mm²/s) | Effusivity (W √s/(m² K)) |
| --- | --- | --- | --- | --- |
| 100 | 1.00 | 0.963 | 1.04 | 980 |
| 300 | 0.538 | 1.42 | 0.378 | 880 |
| 600 | 0.419 | 1.53 | 0.275 | 800 |

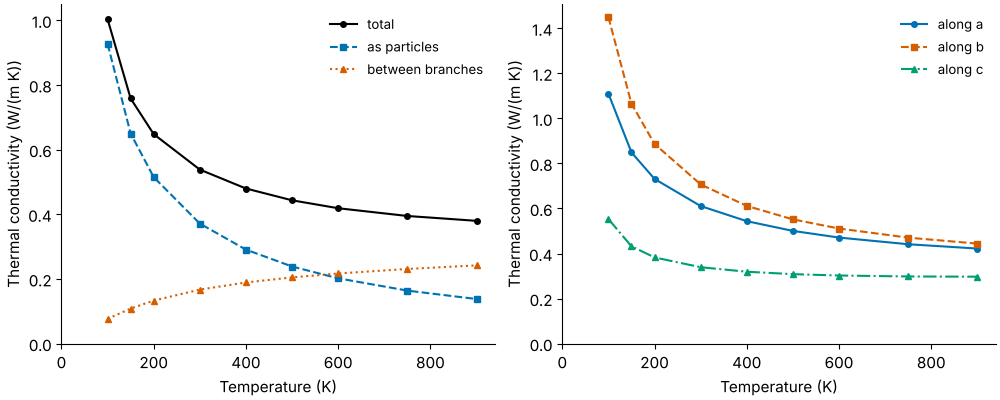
The lattice's thermal conductivity of ordering F2-1, from the first run (on a mesh, with Lorentzian lines), as the mean over directions with its two parts (left), and in total along the conventional cell's axes (right).

#### Which phonons carry it

| Frequency (THz) | Particle conductivity at 300 K (mW/(m K)) |
| --- | --- |
| 0.00 to 0.82 | 169.3 |
| 0.82 to 1.65 | 92.4 |
| 1.65 to 2.47 | 23.9 |
| 2.47 to 3.29 | 9.2 |
| 3.29 to 4.12 | 6.4 |
| 4.12 to 4.94 | 0.9 |
| 4.94 to 5.77 | 1.7 |
| 5.77 to 6.59 | 3.6 |
| 6.59 to 7.41 | 8.8 |
| 7.41 to 8.24 | 1.5 |
| 8.24 to 9.06 | 0.0 |
| 9.06 to 9.88 | 0.0 |
| 9.88 to 10.71 | 0.0 |
| 10.71 to 11.53 | 0.0 |
| 11.53 to 12.35 | 4.6 |
| 12.35 to 13.18 | 4.9 |
| 13.18 to 14.00 | 2.0 |
| 14.00 to 14.82 | 2.5 |
| 14.82 to 15.65 | 19.6 |
| 15.65 to 16.47 | 19.9 |

| Mean free path up to (nm) | Share of the particle conductivity |
| --- | --- |
| 0.24 | 0.8% |
| 0.48 | 3.5% |
| 0.96 | 10.3% |
| 1.9 | 23.4% |
| 3.9 | 39.5% |
| 7.7 | 58.1% |
| 15 | 69.8% |
| 31 | 80.9% |
| 62 | 89.2% |

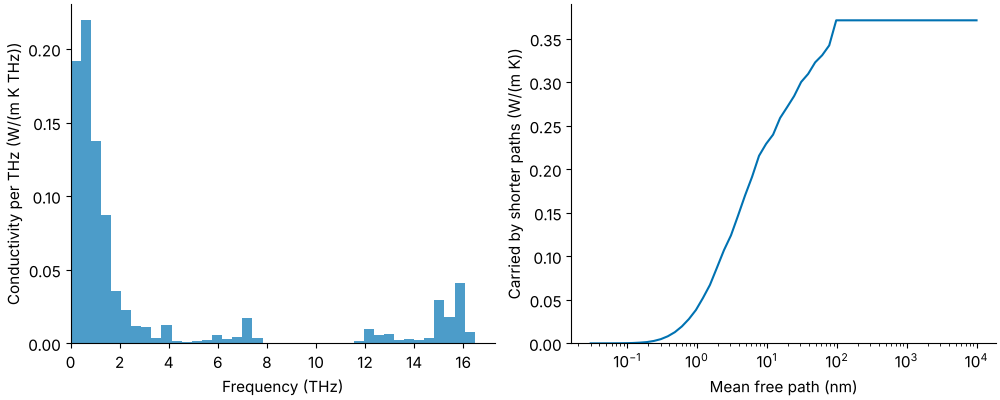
Which phonons of ordering F2-1 carry the particle part of the conductivity at 300 K, by frequency (left) and accumulated over mean free path (right). Half of it comes from under 1.0 THz, and half from paths shorter than 5.8 nm.

Walls a distance L apart add a rate of about v/L to each mode. This is the mean conductivity with them, taking the terms between branches as unchanged, beside that of an isotopically pure crystal.

| T (K) | Large crystal | L = 10 nm | L = 30 nm | L = 100 nm | L = 1,000 nm | No isotopes |
| --- | --- | --- | --- | --- | --- | --- |
| 100 | 1.00 | 0.400 | 0.566 | 0.742 | 0.952 | 1.05 |
| 300 | 0.538 | 0.381 | 0.443 | 0.493 | 0.532 | 0.557 |
| 600 | 0.419 | 0.358 | 0.386 | 0.405 | 0.417 | 0.425 |

#### Convergence

At 300 K, as means over directions in W/(m K):

| Run | Wave vectors | Range of the constants (Å) | As particles | Between branches | Total |
| --- | --- | --- | --- | --- | --- |
| Main | 216 | 6.55 | 0.371 | 0.167 | 0.538 |
| Coarser mesh | 84 | 6.55 | 0.376 | 0.166 | 0.541 |
| Coarser mesh and shorter range | 84 | 5.37 | 0.492 | 0.156 | 0.649 |

The runs' differences give an error bar on the mean at 300 K. Where the finer mesh gives more, what a mesh misses is taken to go as its spacing.

| Source | Arithmetic | Change (W/(m K)) |
| --- | --- | --- |
| Mesh | 0.541 − 0.538 | 0.003 |
| Range of the constants | 0.649 − 0.541 | 0.108 |

The root of the sum of their squares is 0.108 W/(m K).

A finite mesh misses the longest sound waves, and relaxation times treat collisions that keep the crystal momentum as if they resisted the flow. Both tend to make the value too low, and leaving out four-phonon scattering and defects makes it too high.

### Ordering F2-5

The structure (56 atoms in the primitive cell) is at rest in the potential, and its harmonic constants come from a supercell of 1680 atoms.

#### How anharmonic it is

Six supercells were drawn at each temperature from the harmonic phonons' own distribution of displacements, with zero-point motion and without modes under 0.3 THz. The measure is the rms of the force that the harmonic constants miss, over the rms of the whole force. The test's supercell is smaller than the phonons', and has harmonic constants of its own. Perturbation theory is taken here to be rough where that passes 0.4.

| T (K) | All atoms | Si | Se | Sn | Hg |
| --- | --- | --- | --- | --- | --- |
| 100 | 0.152 | 0.138 | 0.159 | 0.141 | 0.257 |
| 300 | 0.232 | 0.207 | 0.235 | 0.223 | 0.397 |
| 600 | 0.339 | 0.287 | 0.339 | 0.306 | 0.623 |

#### Third-order force constants

Each atom of the primitive cell was moved by ±0.03 Å along each axis, together with each atom within 6.38 Å of it, in a supercell of 224 atoms. That took 76,824 supercells. From the force F on a third atom, Φ = −[F(+,+) − F(+,−) − F(−,+) + F(−,−)]/(4h²), where h is the step. The constants were kept for the 38,750 ordered sets of three atoms, the first in the primitive cell, that all lie within that range of one another. They should not depend on the order of the three, and averaging over the orders changed them by 0.79%. They should also sum to zero over any one atom, since moving the whole crystal costs nothing. The cut-off breaks that rule slightly, and restoring it changed them by 1.34%.

#### Widths

A mode decays into two others, or merges with one, at a rate given by the golden rule, and its width is that rate over 2π. The sum runs over a mesh of 84 wave vectors, of which 43 are distinct, with tetrahedra for the conservation of energy. Natural isotopes add a width that doesn't depend on temperature. Widths here are full widths in THz, and a lifetime is τ = 1/(2π × width). These are the optical modes at Γ. The rule fails for a mode that is wider than its frequency, and overstates the isotopes' width in a flat branch. No separate long-range electric term is added to the phonons, so the splitting of longitudinal from transverse optical modes is missing at Γ and rough near it.

| Mode | THz | Width at 100 K | 300 K | 600 K | From isotopes | Lifetime at 300 K (ps) |
| --- | --- | --- | --- | --- | --- | --- |
| 4 | 0.52 | 0.0440 | 0.1372 | 0.2755 | 0.0000 | 1.16 |
| 5 | 0.57 | 0.0083 | 0.0262 | 0.0526 | 0.0000 | 6.08 |
| 6 | 0.65 | 0.0072 | 0.0223 | 0.0448 | 0.0000 | 7.12 |
| 7 | 0.71 | 0.0126 | 0.0398 | 0.0801 | 0.0000 | 3.99 |
| 8 | 0.75 | 0.0058 | 0.0185 | 0.0372 | 0.0000 | 8.59 |
| 9 | 0.83 | 0.0142 | 0.0457 | 0.0921 | 0.0002 | 3.47 |
| 10 | 0.84 | 0.0186 | 0.0591 | 0.1190 | 0.0001 | 2.69 |
| 11 | 0.90 | 0.0128 | 0.0419 | 0.0848 | 0.0001 | 3.79 |
| 12 | 0.91 | 0.0148 | 0.0484 | 0.0978 | 0.0001 | 3.28 |
| 13 | 0.97 | 0.0146 | 0.0463 | 0.0932 | 0.0001 | 3.43 |
| 14 | 1.02 | 0.0133 | 0.0428 | 0.0864 | 0.0002 | 3.70 |
| 15 | 1.08 | 0.0148 | 0.0467 | 0.0939 | 0.0002 | 3.40 |
| 16 | 1.14 | 0.0146 | 0.0467 | 0.0941 | 0.0002 | 3.39 |
| 17 | 1.15 | 0.0110 | 0.0346 | 0.0695 | 0.0002 | 4.57 |
| 18 | 1.17 | 0.0121 | 0.0384 | 0.0773 | 0.0002 | 4.12 |
| 19 | 1.20 | 0.0270 | 0.0833 | 0.1671 | 0.0004 | 1.90 |
| 20 | 1.22 | 0.0291 | 0.0890 | 0.1783 | 0.0003 | 1.78 |
| 21 | 1.25 | 0.0177 | 0.0549 | 0.1101 | 0.0002 | 2.89 |
| 22 | 1.30 | 0.0176 | 0.0543 | 0.1089 | 0.0003 | 2.92 |
| 23 | 1.35 | 0.0220 | 0.0676 | 0.1357 | 0.0003 | 2.34 |
| 24 | 1.36 | 0.0154 | 0.0481 | 0.0966 | 0.0004 | 3.29 |
| 25 | 1.38 | 0.0083 | 0.0264 | 0.0533 | 0.0007 | 5.87 |
| 26 | 1.46 | 0.0123 | 0.0384 | 0.0771 | 0.0004 | 4.10 |
| 27 | 1.47 | 0.0113 | 0.0356 | 0.0716 | 0.0005 | 4.42 |
| 28 | 1.48 | 0.0123 | 0.0384 | 0.0773 | 0.0006 | 4.08 |
| 29 | 1.57 | 0.0340 | 0.1049 | 0.2105 | 0.0012 | 1.50 |
| 30 | 1.61 | 0.0120 | 0.0377 | 0.0759 | 0.0007 | 4.14 |
| 31 | 1.63 | 0.0153 | 0.0479 | 0.0963 | 0.0009 | 3.26 |
| 32 | 1.69 | 0.0177 | 0.0548 | 0.1099 | 0.0007 | 2.87 |
| 33 | 1.74 | 0.0126 | 0.0403 | 0.0813 | 0.0016 | 3.80 |
| 34 | 1.77 | 0.0149 | 0.0467 | 0.0940 | 0.0010 | 3.34 |
| 35 | 1.79 | 0.0231 | 0.0707 | 0.1418 | 0.0010 | 2.22 |
| 36 | 1.85 | 0.0196 | 0.0611 | 0.1228 | 0.0008 | 2.57 |
| 37 | 1.89 | 0.0142 | 0.0442 | 0.0889 | 0.0009 | 3.52 |
| 38 | 1.91 | 0.0177 | 0.0546 | 0.1096 | 0.0017 | 2.83 |
| 39 | 1.94 | 0.0135 | 0.0413 | 0.0829 | 0.0010 | 3.76 |
| 40 | 1.95 | 0.0174 | 0.0543 | 0.1091 | 0.0018 | 2.84 |
| 41 | 1.99 | 0.0186 | 0.0568 | 0.1139 | 0.0015 | 2.73 |
| 42 | 2.02 | 0.0246 | 0.0764 | 0.1536 | 0.0010 | 2.06 |
| 43 | 2.21 | 0.0194 | 0.0589 | 0.1180 | 0.0022 | 2.60 |
| 44 | 2.23 | 0.0243 | 0.0752 | 0.1509 | 0.0013 | 2.08 |
| 45 | 2.25 | 0.0146 | 0.0445 | 0.0893 | 0.0020 | 3.42 |
| 46 | 2.31 | 0.0153 | 0.0474 | 0.0952 | 0.0022 | 3.21 |
| 47 | 2.32 | 0.0142 | 0.0436 | 0.0874 | 0.0019 | 3.50 |
| 48 | 2.37 | 0.0263 | 0.0808 | 0.1621 | 0.0018 | 1.93 |
| 49 | 2.39 | 0.0157 | 0.0478 | 0.0959 | 0.0005 | 3.29 |
| 50 | 2.44 | 0.0254 | 0.0785 | 0.1577 | 0.0016 | 1.99 |
| 51 | 2.45 | 0.0190 | 0.0583 | 0.1170 | 0.0023 | 2.63 |
| 52 | 2.50 | 0.0130 | 0.0401 | 0.0805 | 0.0029 | 3.71 |
| 53 | 2.53 | 0.0097 | 0.0305 | 0.0614 | 0.0024 | 4.84 |
| 54 | 2.58 | 0.0311 | 0.0965 | 0.1940 | 0.0028 | 1.60 |
| 55 | 2.60 | 0.0356 | 0.1109 | 0.2230 | 0.0015 | 1.42 |
| 56 | 2.70 | 0.0226 | 0.0692 | 0.1388 | 0.0013 | 2.26 |
| 57 | 2.71 | 0.0351 | 0.1084 | 0.2176 | 0.0045 | 1.41 |
| 58 | 2.81 | 0.0182 | 0.0562 | 0.1131 | 0.0050 | 2.60 |
| 59 | 2.85 | 0.0184 | 0.0561 | 0.1125 | 0.0026 | 2.71 |
| 60 | 2.88 | 0.0211 | 0.0666 | 0.1344 | 0.0029 | 2.29 |
| 61 | 2.91 | 0.0251 | 0.0774 | 0.1554 | 0.0024 | 1.99 |
| 62 | 2.98 | 0.0280 | 0.0870 | 0.1749 | 0.0022 | 1.78 |
| 63 | 3.02 | 0.0292 | 0.0900 | 0.1806 | 0.0033 | 1.71 |
| 64 | 3.04 | 0.0226 | 0.0695 | 0.1395 | 0.0033 | 2.19 |
| 65 | 3.06 | 0.0218 | 0.0677 | 0.1361 | 0.0015 | 2.30 |
| 66 | 3.13 | 0.0347 | 0.1081 | 0.2172 | 0.0064 | 1.39 |
| 67 | 3.15 | 0.0338 | 0.1053 | 0.2116 | 0.0051 | 1.44 |
| 68 | 3.17 | 0.0229 | 0.0708 | 0.1422 | 0.0036 | 2.14 |
| 69 | 3.21 | 0.0186 | 0.0573 | 0.1150 | 0.0022 | 2.67 |
| 70 | 3.27 | 0.0233 | 0.0718 | 0.1441 | 0.0044 | 2.09 |
| 71 | 3.35 | 0.0380 | 0.1189 | 0.2394 | 0.0022 | 1.31 |
| 72 | 3.38 | 0.0332 | 0.1054 | 0.2126 | 0.0035 | 1.46 |
| 73 | 3.43 | 0.0290 | 0.0910 | 0.1834 | 0.0038 | 1.68 |
| 74 | 3.45 | 0.0249 | 0.0812 | 0.1645 | 0.0022 | 1.91 |
| 75 | 3.52 | 0.0472 | 0.1485 | 0.2989 | 0.0136 | 0.982 |
| 76 | 3.62 | 0.0213 | 0.0641 | 0.1284 | 0.0101 | 2.14 |
| 77 | 3.64 | 0.0305 | 0.0925 | 0.1855 | 0.0113 | 1.53 |
| 78 | 3.72 | 0.0463 | 0.1416 | 0.2841 | 0.0059 | 1.08 |
| 79 | 3.77 | 0.0534 | 0.1577 | 0.3152 | 0.0121 | 0.937 |
| 80 | 3.85 | 0.0540 | 0.1604 | 0.3207 | 0.0066 | 0.953 |
| 81 | 3.89 | 0.0615 | 0.1917 | 0.3868 | 0.0074 | 0.800 |
| 82 | 3.97 | 0.0412 | 0.1227 | 0.2458 | 0.0084 | 1.21 |
| 83 | 3.98 | 0.0385 | 0.1152 | 0.2308 | 0.0096 | 1.28 |
| 84 | 4.03 | 0.0214 | 0.0664 | 0.1338 | 0.0072 | 2.16 |
| 85 | 4.09 | 0.0505 | 0.1484 | 0.2965 | 0.0204 | 0.943 |
| 86 | 4.13 | 0.0442 | 0.1292 | 0.2578 | 0.0051 | 1.18 |
| 87 | 4.15 | 0.0353 | 0.1058 | 0.2117 | 0.0011 | 1.49 |
| 88 | 4.19 | 0.0654 | 0.1924 | 0.3843 | 0.0102 | 0.786 |
| 89 | 4.28 | 0.0364 | 0.1081 | 0.2161 | 0.0121 | 1.32 |
| 90 | 4.29 | 0.1035 | 0.3024 | 0.6036 | 0.0146 | 0.502 |
| 91 | 4.45 | 0.0193 | 0.0586 | 0.1178 | 0.0006 | 2.69 |
| 92 | 4.61 | 0.0110 | 0.0346 | 0.0699 | 0.0008 | 4.50 |
| 93 | 4.90 | 0.0376 | 0.1149 | 0.2309 | 0.0177 | 1.20 |
| 94 | 4.95 | 0.0381 | 0.1151 | 0.2308 | 0.0105 | 1.27 |
| 95 | 5.00 | 0.0391 | 0.1219 | 0.2458 | 0.0229 | 1.10 |
| 96 | 5.13 | 0.0340 | 0.1018 | 0.2038 | 0.0537 | 1.02 |
| 97 | 5.49 | 0.0259 | 0.0810 | 0.1640 | 0.0517 | 1.20 |
| 98 | 5.50 | 0.0294 | 0.0889 | 0.1791 | 0.0299 | 1.34 |
| 99 | 5.59 | 0.0269 | 0.0805 | 0.1617 | 0.0543 | 1.18 |
| 100 | 5.65 | 0.0317 | 0.0956 | 0.1922 | 0.0744 | 0.936 |
| 101 | 5.73 | 0.0171 | 0.0553 | 0.1123 | 0.0071 | 2.55 |
| 102 | 5.81 | 0.0546 | 0.1560 | 0.3107 | 0.0475 | 0.782 |
| 103 | 5.82 | 0.0165 | 0.0524 | 0.1060 | 0.0393 | 1.74 |
| 104 | 5.87 | 0.0156 | 0.0523 | 0.1069 | 0.0268 | 2.01 |
| 105 | 5.96 | 0.0633 | 0.1912 | 0.3844 | 0.0085 | 0.797 |
| 106 | 6.07 | 0.0460 | 0.1325 | 0.2641 | 0.0435 | 0.905 |
| 107 | 6.09 | 0.0155 | 0.0482 | 0.0971 | 0.0101 | 2.73 |
| 108 | 6.25 | 0.0228 | 0.0692 | 0.1402 | 0.0173 | 1.84 |
| 109 | 6.33 | 0.0710 | 0.2045 | 0.4080 | 0.0242 | 0.696 |
| 110 | 6.43 | 0.0129 | 0.0517 | 0.1093 | 0.0458 | 1.63 |
| 111 | 6.52 | 0.0164 | 0.0690 | 0.1450 | 0.0187 | 1.82 |
| 112 | 6.61 | 0.0164 | 0.0573 | 0.1182 | 0.0655 | 1.30 |
| 113 | 6.62 | 0.0185 | 0.0667 | 0.1383 | 0.0270 | 1.70 |
| 114 | 6.66 | 0.0142 | 0.0518 | 0.1078 | 0.0094 | 2.60 |
| 115 | 6.70 | 0.0106 | 0.0373 | 0.0770 | 0.0000 | 4.27 |
| 116 | 6.76 | 0.0285 | 0.0882 | 0.1783 | 0.0117 | 1.59 |
| 117 | 6.84 | 0.0115 | 0.0316 | 0.0630 | 0.0029 | 4.60 |
| 118 | 6.87 | 0.0073 | 0.0220 | 0.0441 | 0.0101 | 4.96 |
| 119 | 7.01 | 0.0169 | 0.0497 | 0.0999 | 0.1586 | 0.764 |
| 120 | 7.01 | 0.0157 | 0.0478 | 0.0968 | 0.1070 | 1.03 |
| 121 | 7.06 | 0.0130 | 0.0366 | 0.0732 | 0.0541 | 1.75 |
| 122 | 7.08 | 0.0336 | 0.0927 | 0.1846 | 0.4112 | 0.316 |
| 123 | 7.09 | 0.0117 | 0.0330 | 0.0661 | 0.0281 | 2.60 |
| 124 | 7.10 | 0.0326 | 0.1109 | 0.2273 | 0.3761 | 0.327 |
| 125 | 7.18 | 0.0085 | 0.0262 | 0.0532 | 0.0149 | 3.87 |
| 126 | 7.23 | 0.0091 | 0.0288 | 0.0585 | 0.0484 | 2.06 |
| 127 | 7.27 | 0.0077 | 0.0220 | 0.0442 | 0.0109 | 4.83 |
| 128 | 7.29 | 0.0087 | 0.0272 | 0.0553 | 0.0477 | 2.12 |
| 129 | 7.49 | 0.0078 | 0.0236 | 0.0479 | 0.0816 | 1.51 |
| 130 | 7.50 | 0.0114 | 0.0376 | 0.0775 | 0.1136 | 1.05 |
| 131 | 7.59 | 0.0151 | 0.0479 | 0.0983 | 0.0444 | 1.72 |
| 132 | 7.90 | 0.0125 | 0.0341 | 0.0678 | 0.0890 | 1.29 |
| 133 | 10.47 | 0.0334 | 0.1013 | 0.2055 | the rule fails | none |
| 134 | 10.50 | 0.0574 | 0.1512 | 0.3003 | the rule fails | none |
| 135 | 10.52 | 0.1167 | 0.2811 | 0.5495 | 0.4275 | 0.225 |
| 136 | 10.55 | 0.0365 | 0.0995 | 0.1985 | the rule fails | none |
| 137 | 11.08 | 0.0327 | 0.0987 | 0.1989 | 0.0068 | 1.51 |
| 138 | 11.63 | 0.0279 | 0.0832 | 0.1677 | 0.1589 | 0.657 |
| 139 | 11.91 | 0.0430 | 0.1287 | 0.2590 | 0.1166 | 0.649 |
| 140 | 11.97 | 0.0253 | 0.0776 | 0.1568 | 0.0240 | 1.57 |
| 141 | 11.98 | 0.0505 | 0.1359 | 0.2700 | 0.0277 | 0.972 |
| 142 | 12.10 | 0.0775 | 0.1949 | 0.3831 | 0.0151 | 0.758 |
| 143 | 12.15 | 0.0196 | 0.0622 | 0.1261 | 0.0404 | 1.55 |
| 144 | 12.22 | 0.0319 | 0.0898 | 0.1792 | 0.0341 | 1.28 |
| 145 | 12.35 | 0.0388 | 0.1007 | 0.1986 | 0.0180 | 1.34 |
| 146 | 12.41 | 0.0261 | 0.0757 | 0.1519 | 0.0478 | 1.29 |
| 147 | 12.46 | 0.0441 | 0.1084 | 0.2125 | 0.0228 | 1.21 |
| 148 | 12.51 | 0.0337 | 0.0902 | 0.1788 | 0.2359 | 0.488 |
| 149 | 12.66 | 0.0343 | 0.1007 | 0.2017 | 0.0106 | 1.43 |
| 150 | 12.75 | 0.0739 | 0.1887 | 0.3709 | 0.0236 | 0.750 |
| 151 | 12.94 | 0.0472 | 0.1232 | 0.2428 | 0.1147 | 0.669 |
| 152 | 13.02 | 0.0540 | 0.1409 | 0.2774 | 0.0723 | 0.747 |
| 153 | 13.07 | 0.0392 | 0.0943 | 0.1837 | 0.1355 | 0.693 |
| 154 | 13.20 | 0.0480 | 0.1273 | 0.2510 | 0.0071 | 1.18 |
| 155 | 13.23 | 0.0378 | 0.1031 | 0.2040 | 0.0533 | 1.02 |
| 156 | 13.41 | 0.0490 | 0.1269 | 0.2494 | 0.0947 | 0.718 |
| 157 | 13.46 | 0.0370 | 0.1037 | 0.2059 | 0.0679 | 0.928 |
| 158 | 13.83 | 0.0582 | 0.1540 | 0.3031 | 0.0203 | 0.913 |
| 159 | 13.84 | 0.0459 | 0.1146 | 0.2239 | 0.0739 | 0.844 |
| 160 | 13.94 | 0.0693 | 0.1700 | 0.3308 | 0.0151 | 0.860 |
| 161 | 14.01 | 0.0463 | 0.1149 | 0.2240 | 0.0338 | 1.07 |
| 162 | 14.22 | 0.0486 | 0.1152 | 0.2230 | 0.0846 | 0.797 |
| 163 | 14.22 | 0.0518 | 0.1196 | 0.2307 | 0.0468 | 0.956 |
| 164 | 14.29 | 0.0496 | 0.1174 | 0.2272 | 0.0252 | 1.12 |
| 165 | 14.32 | 0.0420 | 0.1023 | 0.1989 | 0.0297 | 1.21 |
| 166 | 14.48 | 0.0438 | 0.1126 | 0.2206 | 0.0800 | 0.826 |
| 167 | 14.51 | 0.0490 | 0.1158 | 0.2240 | 0.1144 | 0.691 |
| 168 | 14.67 | 0.0403 | 0.0965 | 0.1868 | 0.0365 | 1.20 |

Over the whole mesh at 300 K, with the branches numbered by frequency and the means weighted by heat capacity:

| Branch | Mean THz | Heat capacity (kJ/(m³ K)) | Mean speed (km/s) | Mean width (THz) | Particle conductivity (mW/(m K)) |
| --- | --- | --- | --- | --- | --- |
| 1 | 0.58 | 8.8 | 1.430 | 0.0446 | 185.2 |
| 2 | 0.64 | 9.2 | 0.936 | 0.0501 | 99.8 |
| 3 | 0.73 | 9.2 | 0.680 | 0.0453 | 16.2 |
| 4 | 0.77 | 9.3 | 0.615 | 0.0472 | 9.4 |
| 5 | 0.82 | 9.3 | 0.538 | 0.0415 | 8.4 |
| 6 | 0.87 | 9.3 | 0.436 | 0.0389 | 5.3 |
| 7 | 0.91 | 9.3 | 0.527 | 0.0359 | 5.4 |
| 8 | 0.94 | 9.3 | 0.397 | 0.0369 | 3.0 |
| 9 | 0.98 | 9.3 | 0.432 | 0.0357 | 3.8 |
| 10 | 1.02 | 9.3 | 0.422 | 0.0365 | 3.0 |
| 11 | 1.05 | 9.3 | 0.361 | 0.0352 | 2.8 |
| 12 | 1.08 | 9.3 | 0.362 | 0.0367 | 2.3 |
| 13 | 1.12 | 9.3 | 0.375 | 0.0352 | 2.6 |
| 14 | 1.15 | 9.3 | 0.427 | 0.0362 | 4.0 |
| 15 | 1.19 | 9.3 | 0.408 | 0.0360 | 3.8 |
| 16 | 1.22 | 9.3 | 0.277 | 0.0372 | 1.4 |
| 17 | 1.25 | 9.3 | 0.331 | 0.0387 | 1.8 |
| 18 | 1.28 | 9.3 | 0.336 | 0.0379 | 2.2 |
| 19 | 1.32 | 9.3 | 0.410 | 0.0380 | 3.3 |
| 20 | 1.35 | 9.3 | 0.331 | 0.0388 | 2.3 |
| 21 | 1.38 | 9.3 | 0.317 | 0.0389 | 1.7 |
| 22 | 1.41 | 9.3 | 0.262 | 0.0419 | 1.1 |
| 23 | 1.44 | 9.3 | 0.297 | 0.0455 | 1.3 |
| 24 | 1.47 | 9.3 | 0.311 | 0.0480 | 1.4 |
| 25 | 1.50 | 9.3 | 0.281 | 0.0454 | 1.1 |
| 26 | 1.53 | 9.3 | 0.296 | 0.0468 | 1.2 |
| 27 | 1.56 | 9.3 | 0.280 | 0.0466 | 1.0 |
| 28 | 1.59 | 9.3 | 0.295 | 0.0487 | 1.4 |
| 29 | 1.64 | 9.3 | 0.262 | 0.0515 | 1.0 |
| 30 | 1.67 | 9.3 | 0.261 | 0.0563 | 0.8 |
| 31 | 1.71 | 9.3 | 0.225 | 0.0577 | 0.6 |
| 32 | 1.75 | 9.3 | 0.211 | 0.0561 | 0.5 |
| 33 | 1.78 | 9.3 | 0.243 | 0.0533 | 0.7 |
| 34 | 1.81 | 9.2 | 0.296 | 0.0535 | 1.1 |
| 35 | 1.85 | 9.2 | 0.295 | 0.0552 | 1.3 |
| 36 | 1.89 | 9.2 | 0.298 | 0.0586 | 1.0 |
| 37 | 1.94 | 9.2 | 0.217 | 0.0603 | 0.5 |
| 38 | 1.96 | 9.2 | 0.240 | 0.0556 | 0.7 |
| 39 | 1.99 | 9.2 | 0.222 | 0.0535 | 0.5 |
| 40 | 2.02 | 9.2 | 0.247 | 0.0584 | 0.6 |
| 41 | 2.06 | 9.2 | 0.268 | 0.0568 | 0.9 |
| 42 | 2.11 | 9.2 | 0.252 | 0.0537 | 0.9 |
| 43 | 2.15 | 9.2 | 0.253 | 0.0593 | 0.8 |
| 44 | 2.20 | 9.2 | 0.236 | 0.0492 | 0.7 |
| 45 | 2.23 | 9.2 | 0.224 | 0.0537 | 0.6 |
| 46 | 2.29 | 9.2 | 0.232 | 0.0527 | 0.7 |
| 47 | 2.32 | 9.2 | 0.201 | 0.0521 | 0.5 |
| 48 | 2.35 | 9.2 | 0.161 | 0.0516 | 0.3 |
| 49 | 2.42 | 9.2 | 0.231 | 0.0743 | 0.5 |
| 50 | 2.46 | 9.2 | 0.210 | 0.0650 | 0.5 |
| 51 | 2.49 | 9.2 | 0.190 | 0.0646 | 0.3 |
| 52 | 2.53 | 9.2 | 0.194 | 0.0703 | 0.3 |
| 53 | 2.58 | 9.2 | 0.164 | 0.0973 | 0.2 |
| 54 | 2.62 | 9.2 | 0.157 | 0.0963 | 0.2 |
| 55 | 2.66 | 9.2 | 0.184 | 0.0947 | 0.2 |
| 56 | 2.71 | 9.2 | 0.153 | 0.0890 | 0.2 |
| 57 | 2.76 | 9.2 | 0.182 | 0.0841 | 0.3 |
| 58 | 2.81 | 9.2 | 0.222 | 0.0826 | 0.3 |
| 59 | 2.84 | 9.2 | 0.218 | 0.0701 | 0.4 |
| 60 | 2.88 | 9.1 | 0.181 | 0.0740 | 0.3 |
| 61 | 2.93 | 9.1 | 0.229 | 0.0779 | 0.6 |
| 62 | 2.99 | 9.1 | 0.171 | 0.0885 | 0.2 |
| 63 | 3.02 | 9.1 | 0.142 | 0.0820 | 0.1 |
| 64 | 3.04 | 9.1 | 0.186 | 0.0791 | 0.3 |
| 65 | 3.08 | 9.1 | 0.157 | 0.0837 | 0.2 |
| 66 | 3.13 | 9.1 | 0.154 | 0.1008 | 0.1 |
| 67 | 3.16 | 9.1 | 0.174 | 0.1067 | 0.2 |
| 68 | 3.19 | 9.1 | 0.188 | 0.0922 | 0.2 |
| 69 | 3.25 | 9.1 | 0.222 | 0.1078 | 0.3 |
| 70 | 3.29 | 9.1 | 0.237 | 0.1149 | 0.3 |
| 71 | 3.34 | 9.1 | 0.144 | 0.1280 | 0.1 |
| 72 | 3.38 | 9.1 | 0.150 | 0.1216 | 0.1 |
| 73 | 3.41 | 9.1 | 0.135 | 0.1413 | 0.1 |
| 74 | 3.51 | 9.1 | 0.168 | 0.1453 | 0.2 |
| 75 | 3.56 | 9.1 | 0.158 | 0.1705 | 0.1 |
| 76 | 3.63 | 9.1 | 0.132 | 0.1059 | 0.1 |
| 77 | 3.65 | 9.1 | 0.183 | 0.1019 | 0.2 |
| 78 | 3.72 | 9.0 | 0.171 | 0.1167 | 0.1 |
| 79 | 3.78 | 9.0 | 0.158 | 0.1337 | 0.1 |
| 80 | 3.84 | 9.0 | 0.196 | 0.1235 | 0.2 |
| 81 | 3.87 | 9.0 | 0.188 | 0.1206 | 0.2 |
| 82 | 3.93 | 9.0 | 0.171 | 0.1200 | 0.2 |
| 83 | 3.98 | 9.0 | 0.158 | 0.1308 | 0.1 |
| 84 | 4.01 | 9.0 | 0.166 | 0.1283 | 0.1 |
| 85 | 4.05 | 9.0 | 0.148 | 0.1380 | 0.1 |
| 86 | 4.09 | 9.0 | 0.163 | 0.1356 | 0.1 |
| 87 | 4.17 | 9.0 | 0.146 | 0.1436 | 0.1 |
| 88 | 4.22 | 9.0 | 0.126 | 0.1869 | 0.1 |
| 89 | 4.25 | 9.0 | 0.127 | 0.1798 | 0.1 |
| 90 | 4.28 | 9.0 | 0.160 | 0.2007 | 0.1 |
| 91 | 4.36 | 8.9 | 0.249 | 0.1115 | 0.3 |
| 92 | 4.47 | 8.9 | 0.348 | 0.0872 | 1.4 |
| 93 | 4.88 | 8.9 | 0.181 | 0.1352 | 0.1 |
| 94 | 4.92 | 8.8 | 0.188 | 0.1336 | 0.1 |
| 95 | 4.99 | 8.8 | 0.166 | 0.1483 | 0.1 |
| 96 | 5.11 | 8.8 | 0.104 | 0.1399 | 0.0 |
| 97 | 5.44 | 8.7 | 0.262 | 0.1127 | 0.3 |
| 98 | 5.50 | 8.7 | 0.187 | 0.1106 | 0.2 |
| 99 | 5.55 | 8.7 | 0.183 | 0.1190 | 0.2 |
| 100 | 5.61 | 8.7 | 0.146 | 0.1612 | 0.1 |
| 101 | 5.77 | 8.7 | 0.162 | 0.1240 | 0.1 |
| 102 | 5.82 | 8.7 | 0.191 | 0.1224 | 0.2 |
| 103 | 5.86 | 8.7 | 0.173 | 0.1091 | 0.1 |
| 104 | 5.91 | 8.6 | 0.261 | 0.1130 | 0.4 |
| 105 | 5.97 | 8.6 | 0.266 | 0.1090 | 0.3 |
| 106 | 6.03 | 8.6 | 0.384 | 0.1315 | 0.6 |
| 107 | 6.07 | 8.6 | 0.302 | 0.1378 | 0.4 |
| 108 | 6.22 | 8.6 | 0.383 | 0.1885 | 0.4 |
| 109 | 6.34 | 8.6 | 0.187 | 0.1186 | 0.2 |
| 110 | 6.43 | 8.5 | 0.149 | 0.0952 | 0.1 |
| 111 | 6.49 | 8.5 | 0.138 | 0.0936 | 0.1 |
| 112 | 6.57 | 8.5 | 0.171 | 0.1232 | 0.2 |
| 113 | 6.60 | 8.5 | 0.098 | 0.1250 | 0.0 |
| 114 | 6.62 | 8.5 | 0.114 | 0.1164 | 0.1 |
| 115 | 6.66 | 8.5 | 0.124 | 0.1133 | 0.1 |
| 116 | 6.74 | 8.5 | 0.070 | 0.2019 | 0.0 |
| 117 | 6.90 | 8.4 | 0.189 | 0.0713 | 0.4 |
| 118 | 6.96 | 8.4 | 0.239 | 0.0704 | 0.7 |
| 119 | 7.01 | 8.4 | 0.076 | 0.1934 | 0.0 |
| 120 | 7.02 | 8.4 | 0.068 | 0.2143 | 0.0 |
| 121 | 7.04 | 8.4 | 0.100 | 0.1088 | 0.1 |
| 122 | 7.07 | 8.4 | 0.062 | 0.3125 | 0.0 |
| 123 | 7.10 | 8.4 | 0.065 | 0.3000 | 0.0 |
| 124 | 7.18 | 8.4 | 0.201 | 0.1333 | 0.7 |
| 125 | 7.24 | 8.3 | 0.178 | 0.0963 | 0.3 |
| 126 | 7.27 | 8.3 | 0.152 | 0.0991 | 0.3 |
| 127 | 7.31 | 8.3 | 0.195 | 0.0779 | 0.3 |
| 128 | 7.35 | 8.3 | 0.201 | 0.0693 | 0.4 |
| 129 | 7.50 | 8.3 | 0.058 | 0.2982 | 0.0 |
| 130 | 7.52 | 8.3 | 0.072 | 0.1958 | 0.0 |
| 131 | 7.57 | 8.3 | 0.183 | 0.0993 | 0.3 |
| 132 | 7.88 | 8.2 | 0.175 | 0.1722 | 0.2 |
| 133 | 10.48 | 7.4 | 0.037 | the rule fails | 0.0 |
| 134 | 10.50 | 7.4 | 0.042 | the rule fails | 0.0 |
| 135 | 10.52 | 7.4 | 0.040 | 1.2724 | 0.0 |
| 136 | 10.55 | 7.4 | 0.035 | the rule fails | 0.0 |
| 137 | 11.22 | 7.2 | 0.345 | 0.1889 | 0.4 |
| 138 | 11.60 | 7.0 | 0.125 | 0.2380 | 0.0 |
| 139 | 11.91 | 6.9 | 0.229 | 0.2019 | 0.1 |
| 140 | 11.96 | 6.9 | 0.272 | 0.1836 | 0.2 |
| 141 | 12.04 | 6.9 | 0.373 | 0.1694 | 0.4 |
| 142 | 12.17 | 6.9 | 0.432 | 0.1663 | 0.6 |
| 143 | 12.24 | 6.8 | 0.331 | 0.1358 | 0.4 |
| 144 | 12.33 | 6.8 | 0.364 | 0.1452 | 0.5 |
| 145 | 12.40 | 6.8 | 0.307 | 0.1511 | 0.4 |
| 146 | 12.48 | 6.8 | 0.174 | 0.2637 | 0.1 |
| 147 | 12.51 | 6.7 | 0.163 | 0.2533 | 0.1 |
| 148 | 12.66 | 6.7 | 0.568 | 0.1194 | 1.2 |
| 149 | 12.80 | 6.6 | 0.405 | 0.1719 | 0.6 |
| 150 | 12.87 | 6.6 | 0.305 | 0.2044 | 0.2 |
| 151 | 12.94 | 6.6 | 0.233 | 0.1780 | 0.1 |
| 152 | 13.05 | 6.6 | 0.173 | 0.2787 | 0.1 |
| 153 | 13.20 | 6.5 | 0.313 | 0.2308 | 0.3 |
| 154 | 13.25 | 6.5 | 0.168 | 0.1996 | 0.1 |
| 155 | 13.38 | 6.4 | 0.304 | 0.1746 | 0.3 |
| 156 | 13.45 | 6.4 | 0.180 | 0.2064 | 0.1 |
| 157 | 13.64 | 6.4 | 0.372 | 0.1804 | 0.4 |
| 158 | 13.78 | 6.3 | 0.241 | 0.2011 | 0.2 |
| 159 | 13.87 | 6.3 | 0.261 | 0.2167 | 0.3 |
| 160 | 14.07 | 6.2 | 0.228 | 0.2122 | 0.1 |
| 161 | 14.12 | 6.2 | 0.265 | 0.2300 | 0.3 |
| 162 | 14.19 | 6.2 | 0.169 | 0.2514 | 0.1 |
| 163 | 14.27 | 6.1 | 0.252 | 0.1881 | 0.2 |
| 164 | 14.38 | 6.1 | 0.272 | 0.1646 | 0.2 |
| 165 | 14.46 | 6.1 | 0.236 | 0.1940 | 0.2 |
| 166 | 14.53 | 6.0 | 0.181 | 0.1958 | 0.1 |
| 167 | 14.72 | 6.0 | 0.551 | 0.1675 | 1.0 |
| 168 | 15.24 | 5.8 | 2.521 | 0.1557 | 18.3 |

The heat capacity comes to 1.42 MJ/(m³ K), and the last column to 0.437 W/(m K). The mean mode moves at 0.25 km/s and has a width of 0.13 THz, against a mean spacing between branches of 15.95/168 = 0.095 THz. Weighted by the particle conductivity, the median speed is 2.96 km/s, the median lifetime 13 ps and the median mean free path 46 nm.

#### The conductivity

Conductivities are in W/(m K). x, y and z are the Cartesian axes in which the conventional cell's unit vectors are a = (1.000, 0.003, 0.004), b = (−0.009, 1.000, 0.005), c = (−0.082, −0.165, 0.983).

| T (K) | xx | yy | zz | yz | xz | xy | Mean as particles | Mean between branches | Mean in total | Width ÷ frequency, capped at 100%, mean by heat capacity |
| --- | --- | --- | --- | --- | --- | --- | --- | --- | --- | --- |
| 50 | 4.454 | 1.683 | 1.950 | 0.583 | 0.199 | −0.649 | 2.647 | 0.049 | 2.696 | 0.5% |
| 100 | 2.182 | 0.911 | 0.945 | 0.281 | 0.090 | −0.303 | 1.247 | 0.099 | 1.346 | 0.9% |
| 150 | 1.532 | 0.701 | 0.669 | 0.198 | 0.060 | −0.200 | 0.836 | 0.132 | 0.967 | 1.3% |
| 200 | 1.225 | 0.608 | 0.543 | 0.160 | 0.046 | −0.150 | 0.637 | 0.155 | 0.792 | 1.6% |
| 300 | 0.921 | 0.518 | 0.426 | 0.125 | 0.033 | −0.100 | 0.437 | 0.184 | 0.622 | 2.4% |
| 400 | 0.766 | 0.470 | 0.371 | 0.108 | 0.026 | −0.075 | 0.334 | 0.202 | 0.536 | 3.1% |
| 500 | 0.672 | 0.439 | 0.341 | 0.099 | 0.022 | −0.061 | 0.270 | 0.214 | 0.484 | 3.9% |
| 600 | 0.609 | 0.418 | 0.322 | 0.093 | 0.019 | −0.051 | 0.226 | 0.223 | 0.450 | 4.6% |
| 750 | 0.546 | 0.397 | 0.306 | 0.087 | 0.016 | −0.041 | 0.182 | 0.234 | 0.416 | 5.7% |
| 900 | 0.504 | 0.383 | 0.297 | 0.083 | 0.014 | −0.034 | 0.153 | 0.242 | 0.395 | 6.9% |

At 300 K the principal values are 0.326, 0.594 and 0.944, and the terms between branches give 30% of the mean. From 300 to 600 K the mean goes as T to the power −0.47, where particles with a classical heat capacity would give −1. The value at 50 K hangs on few modes, and is the least sure.

With the heat capacity C, the mean conductivity gives the diffusivity κ/C, which sets how fast a change of temperature spreads, and the effusivity √(κC), which sets how much heat a surface takes up.

| T (K) | κ (W/(m K)) | C (MJ/(m³ K)) | Diffusivity (mm²/s) | Effusivity (W √s/(m² K)) |
| --- | --- | --- | --- | --- |
| 100 | 1.35 | 0.963 | 1.40 | 1140 |
| 300 | 0.622 | 1.42 | 0.437 | 940 |
| 600 | 0.450 | 1.52 | 0.295 | 830 |

#### Which phonons carry it

| Frequency (THz) | Particle conductivity at 300 K (mW/(m K)) |
| --- | --- |
| 0.00 to 0.80 | 319.1 |
| 0.80 to 1.59 | 56.6 |
| 1.59 to 2.39 | 15.1 |
| 2.39 to 3.19 | 5.4 |
| 3.19 to 3.98 | 2.6 |
| 3.98 to 4.78 | 2.4 |
| 4.78 to 5.58 | 1.0 |
| 5.58 to 6.37 | 2.9 |
| 6.37 to 7.17 | 2.1 |
| 7.17 to 7.97 | 2.3 |
| 7.97 to 8.77 | 0.0 |
| 8.77 to 9.56 | 0.0 |
| 9.56 to 10.36 | 0.0 |
| 10.36 to 11.16 | 0.1 |
| 11.16 to 11.95 | 0.6 |
| 11.95 to 12.75 | 3.9 |
| 12.75 to 13.55 | 1.7 |
| 13.55 to 14.34 | 1.4 |
| 14.34 to 15.14 | 5.4 |
| 15.14 to 15.94 | 14.3 |

| Mean free path up to (nm) | Share of the particle conductivity |
| --- | --- |
| 0.24 | 0.7% |
| 0.48 | 2.7% |
| 0.96 | 6.9% |
| 1.9 | 13.7% |
| 3.9 | 22.3% |
| 7.7 | 30.0% |
| 15 | 35.6% |
| 31 | 42.6% |
| 62 | 58.0% |

Walls a distance L apart add a rate of about v/L to each mode. This is the mean conductivity with them, taking the terms between branches as unchanged, beside that of an isotopically pure crystal.

| T (K) | Large crystal | L = 10 nm | L = 30 nm | L = 100 nm | L = 1,000 nm | No isotopes |
| --- | --- | --- | --- | --- | --- | --- |
| 100 | 1.35 | 0.335 | 0.484 | 0.709 | 1.17 | 1.37 |
| 300 | 0.622 | 0.340 | 0.410 | 0.497 | 0.601 | 0.633 |
| 600 | 0.450 | 0.330 | 0.369 | 0.410 | 0.444 | 0.454 |

#### Convergence

At 300 K, as means over directions in W/(m K):

| Run | Wave vectors | Range of the constants (Å) | As particles | Between branches | Total |
| --- | --- | --- | --- | --- | --- |
| Main | 84 | 6.38 | 0.437 | 0.184 | 0.622 |
| Coarser mesh | 30 | 6.38 | 0.296 | 0.182 | 0.478 |
| Coarser mesh and shorter range | 30 | 5.23 | 0.357 | 0.178 | 0.536 |

The runs' differences give an error bar on the mean at 300 K. Where the finer mesh gives more, what a mesh misses is taken to go as its spacing.

| Source | Arithmetic | Change (W/(m K)) |
| --- | --- | --- |
| Mesh, carried on to an endless one | (0.622 − 0.478)/(∛(84/30) − 1) | 0.352 |
| Range of the constants | 0.536 − 0.478 | 0.058 |

The root of the sum of their squares is 0.357 W/(m K).

A finite mesh misses the longest sound waves, and relaxation times treat collisions that keep the crystal momentum as if they resisted the flow. Both tend to make the value too low, and leaving out four-phonon scattering and defects makes it too high.

### The polymorph's values

| T (K) | Mean over directions (W/(m K)) | Share from coherence between branches | Spread among orderings |
| --- | --- | --- | --- |
| 100 | 1.03 | 8% | 0.094 |
| 200 | 0.660 | 20% | 0.040 |
| 300 | 0.545 | 31% | 0.023 |
| 600 | 0.421 | 52% | 0.0085 |
| 900 | 0.381 | 64% | 0.0042 |

At 300 K the mean is 0.55 ± 0.13 W/(m K). That bar is the mean's alone, and covers the mesh and the range of the third-order constants, but those constants weren't tested against DFT for ordering F2-1 or ordering F2-5. It doesn't cover the harmonic supercell's size, four-phonon scattering, the shift of frequencies with temperature or defects, which may matter more.

At 300 K ordering F2-1 conducts 0.611, 0.707 and 0.339 W/(m K) along its conventional axes a, b and c. Half of its particle part comes from mean free paths under 5.8 nm, and grains of 30 nm would bring the average over the orderings down to 0.440 W/(m K).

The error bar is the weighted mean of the orderings' own, which are 0.108 for ordering F2-1 and 0.357 for ordering F2-5. The formula for the coherence counts beating within one layer, chain or molecular unit as flow, even where no force joins that unit to the next. So it can overstate the conductivity across weak bonds, and with it the mean, which the bar doesn't cover. In ordering F2-1 a shorter range for the third-order constants changes the value by 20%, so it isn't converged in that range. In ordering F2-5 a coarser mesh changes the value at 300 K by −23%, so it isn't converged to better than that. With the force constants interpolated between the supercell's own wave vectors, ordering F2-1 has imaginary modes down to 0.47i THz, which are left out of any sum that meets them. At q = (5/37, 2/37, 10/37) in the conventional cell's reciprocal axes, interpolation gives 0.47i THz, and a supercell that holds that wave vector gives 0.38 THz. So that mode is an artefact of the interpolation. False softness tends to overstate the atoms' thermal motion, and makes other values that hang on the lowest modes less sure. With the force constants interpolated between the supercell's own wave vectors, ordering F2-5 has imaginary modes down to 0.41i THz, which are left out of any sum that meets them. At q = (−1/19, −2/19, −2/19) in the conventional cell's reciprocal axes, interpolation gives 0.41i THz, and a supercell that holds that wave vector gives 0.24 THz. So that mode is an artefact of the interpolation. False softness tends to overstate the atoms' thermal motion, and makes other values that hang on the lowest modes less sure. For Hg in ordering F2-1 45% of the rms force isn't harmonic at 300 K, so that element's motion is rough from there. For Hg in ordering F2-5 62% of the rms force isn't harmonic at 600 K, so that element's motion is rough from there. No separate long-range electric term is added to the phonons, so the splitting of longitudinal from transverse optical modes is missing at Γ and rough near it. The values are for a perfect crystal, and assume that the phase survives at each temperature.



Further known sources of error: the mesh of k-points or wave vectors.

## Inelastic neutron scattering of polymorph F2

The phonons here are calculated in the learned interatomic potential that was used for the structure search.

A neutron that creates a phonon loses that phonon's energy, so the scattering at each momentum transfer Q maps the spectrum. For one mode of angular frequency ω and eigenvector e, the strength is |Σ b·exp(−Q·U·Q/2)·(Q·e)/√m|²·(n + 1)·ħ/(2ω). Σ runs over the primitive cell's N atoms, b is the natural element's coherent scattering length in pymatgen's table, U the atom's mean square displacement, m its mass and n the mode's occupation. The dynamical matrix is taken at Q with the atoms' positions in its phases, so e already holds the phase factor through which the atoms interfere. S(Q, E) is the sum of the strengths in an energy bin, averaged over the directions of Q, and divided by N and by the bin's width. Modes under 0.1 THz are left out.

Polymorph F2 is an ensemble of orderings. This covers ordering F2-1 (P1, 28 atoms) and ordering F2-5 (P1, 56 atoms), which stand for 92% and 8% of its weight at 300 K, each for itself and for any uncalculated orderings that are assigned to it.

### Ordering F2-1

The phonons are the learned potential's, from a supercell of 1736 atoms. In each of 40 shells of Q, 0.25 1/Å thick, 100 vectors were drawn at random. The table gives S(Q, E) in thousandths of fm² per meV and atom, averaged over ranges of Q in 1/Å. Empty rows are skipped. Below the optical modes the scattering comes from few of the vectors, and is the least sure. Warming fills the low modes, but its thermal factor also weakens every one-phonon line, so the warm spectrum can lie under the cold one at high energies.

| Energy (meV) | 20 K, Q 0 to 2 | 20 K, Q 2 to 4 | 20 K, Q 4 to 6 | 20 K, Q 6 to 8 | 20 K, Q 8 to 10 | 300 K, Q 2 to 10 |
| --- | --- | --- | --- | --- | --- | --- |
| 0.0 to 1.8 | 2.4 | 29.9 | 89.7 | 128.9 | 234.7 | 540.7 |
| 1.8 to 3.6 | 10.3 | 108.7 | 284.0 | 469.9 | 787.0 | 1027.5 |
| 3.6 to 5.3 | 16.6 | 153.8 | 355.7 | 645.0 | 987.5 | 1138.8 |
| 5.3 to 7.1 | 12.7 | 120.7 | 277.1 | 495.9 | 740.3 | 743.0 |
| 7.1 to 8.9 | 7.7 | 70.6 | 162.7 | 294.0 | 466.3 | 375.5 |
| 8.9 to 10.7 | 6.3 | 57.9 | 145.1 | 256.3 | 397.0 | 286.1 |
| 10.7 to 12.5 | 4.5 | 42.2 | 99.7 | 181.7 | 279.3 | 188.1 |
| 12.5 to 14.3 | 3.7 | 36.5 | 85.8 | 163.4 | 256.5 | 153.1 |
| 14.3 to 16.0 | 2.7 | 27.6 | 65.5 | 124.7 | 193.3 | 110.9 |
| 16.0 to 17.8 | 3.3 | 29.9 | 77.3 | 144.9 | 220.3 | 118.1 |
| 17.8 to 19.6 | 0.5 | 4.0 | 10.2 | 20.0 | 29.0 | 14.5 |
| 19.6 to 21.4 | 1.1 | 9.9 | 25.0 | 45.4 | 71.4 | 34.7 |
| 21.4 to 23.2 | 1.3 | 8.4 | 21.8 | 41.0 | 60.9 | 27.0 |
| 23.2 to 24.9 | 2.1 | 13.4 | 36.1 | 62.7 | 100.4 | 39.4 |
| 24.9 to 26.7 | 1.4 | 6.7 | 19.0 | 37.7 | 56.9 | 21.3 |
| 26.7 to 28.5 | 1.9 | 9.9 | 30.2 | 56.6 | 80.0 | 31.9 |
| 28.5 to 30.3 | 3.0 | 14.2 | 39.3 | 73.4 | 114.4 | 42.9 |
| 30.3 to 32.1 | 1.5 | 6.4 | 18.2 | 36.5 | 52.5 | 18.3 |
| 42.8 to 44.5 | 0.9 | 3.4 | 9.9 | 18.7 | 27.0 | 9.7 |
| 48.1 to 49.9 | 0.4 | 2.5 | 7.6 | 13.2 | 18.9 | 6.8 |
| 49.9 to 51.7 | 1.0 | 4.2 | 13.3 | 25.1 | 34.5 | 12.0 |
| 51.7 to 53.5 | 0.9 | 3.7 | 11.6 | 20.4 | 27.6 | 9.8 |
| 53.5 to 55.2 | 0.6 | 2.1 | 7.2 | 12.6 | 17.5 | 6.2 |
| 55.2 to 57.0 | 0.4 | 1.7 | 5.3 | 8.9 | 13.2 | 4.6 |
| 57.0 to 58.8 | 0.8 | 3.0 | 9.8 | 17.1 | 26.5 | 8.2 |
| 58.8 to 60.6 | 0.7 | 2.5 | 8.1 | 13.9 | 20.0 | 6.5 |
| 60.6 to 62.4 | 0.2 | 0.7 | 2.1 | 3.9 | 4.9 | 1.8 |
| 62.4 to 64.1 | 0.0 | 0.2 | 0.6 | 0.9 | 1.8 | 0.5 |
| 64.1 to 65.9 | 0.0 | 0.1 | 0.5 | 0.9 | 1.0 | 0.4 |
| 65.9 to 67.7 | 0.0 | 0.1 | 0.2 | 0.6 | 0.6 | 0.2 |
| 67.7 to 69.5 | 0.0 | 0.0 | 0.1 | 0.1 | 0.1 | 0.0 |

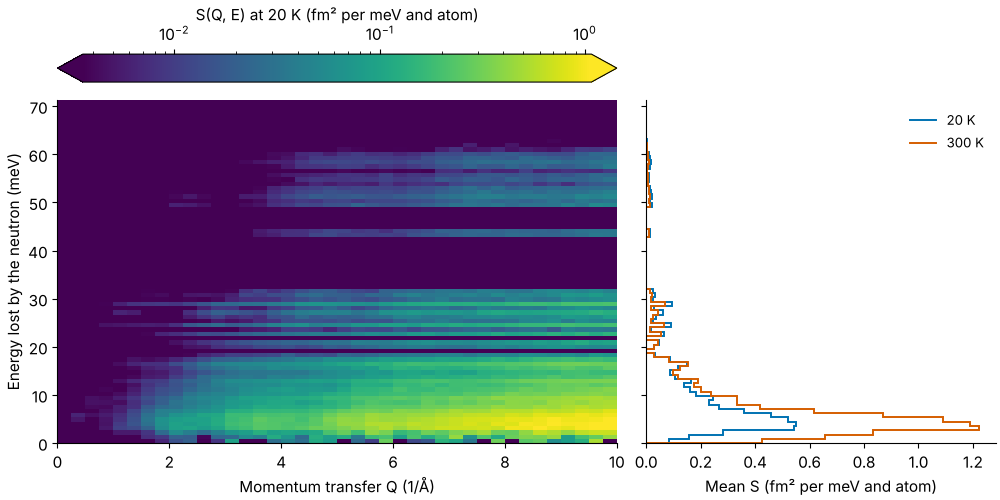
The coherent one-phonon scattering by a powder of ordering F2-1 at 20 K (left, on a logarithmic scale), and its mean over Q from 2 to 10 1/Å at two temperatures (right). The speckle comes from sampling 100 vectors in each shell of Q.

These are the peaks of the mean spectrum at 20 K. A peak is a bin, 0.89 meV wide, that stands over three combined standard errors above the dip between it and any higher one. The search starts after the first bin that lies wholly above 0.1 THz, and at most the ten highest are listed.

| Energy (meV) | THz | S (fm² per meV and atom) | Standard error of S over ten batches of directions |
| --- | --- | --- | --- |
| 4.0 | 0.97 | 0.5502 | ±0.0083 |
| 9.4 | 2.26 | 0.2456 | ±0.0026 |
| 12.9 | 3.12 | 0.1659 | ±0.0023 |
| 16.5 | 3.98 | 0.1506 | ±0.0025 |
| 20.9 | 5.06 | 0.0469 | ±0.0007 |
| 22.7 | 5.49 | 0.0655 | ±0.0014 |
| 24.5 | 5.92 | 0.0902 | ±0.0013 |
| 27.2 | 6.57 | 0.0616 | ±0.0010 |
| 29.0 | 7.00 | 0.0964 | ±0.0011 |
| 30.7 | 7.43 | 0.0326 | ±0.0009 |

### Ordering F2-5

The phonons are the learned potential's, from a supercell of 1680 atoms. In each of 40 shells of Q, 0.25 1/Å thick, 100 vectors were drawn at random. The table gives S(Q, E) in thousandths of fm² per meV and atom, averaged over ranges of Q in 1/Å. Empty rows are skipped. Below the optical modes the scattering comes from few of the vectors, and is the least sure. Warming fills the low modes, but its thermal factor also weakens every one-phonon line, so the warm spectrum can lie under the cold one at high energies.

| Energy (meV) | 20 K, Q 0 to 2 | 20 K, Q 2 to 4 | 20 K, Q 4 to 6 | 20 K, Q 6 to 8 | 20 K, Q 8 to 10 | 300 K, Q 2 to 10 |
| --- | --- | --- | --- | --- | --- | --- |
| 0.0 to 1.7 | 2.6 | 21.1 | 103.6 | 101.6 | 147.5 | 462.5 |
| 1.7 to 3.4 | 8.6 | 95.1 | 237.3 | 397.9 | 669.9 | 947.1 |
| 3.4 to 5.1 | 17.6 | 168.9 | 393.2 | 696.9 | 1093.1 | 1279.4 |
| 5.1 to 6.9 | 12.6 | 122.2 | 279.0 | 508.8 | 783.0 | 791.3 |
| 6.9 to 8.6 | 9.2 | 82.5 | 195.2 | 358.3 | 535.1 | 458.3 |
| 8.6 to 10.3 | 5.9 | 55.1 | 133.5 | 242.3 | 362.2 | 275.6 |
| 10.3 to 12.0 | 4.6 | 45.9 | 107.8 | 203.2 | 301.4 | 213.2 |
| 12.0 to 13.7 | 4.4 | 41.7 | 98.9 | 180.9 | 281.2 | 176.9 |
| 13.7 to 15.4 | 2.7 | 27.6 | 66.8 | 121.5 | 194.7 | 114.4 |
| 15.4 to 17.1 | 3.0 | 27.4 | 66.8 | 120.1 | 198.5 | 107.7 |
| 17.1 to 18.9 | 2.0 | 16.6 | 42.5 | 79.6 | 122.4 | 64.3 |
| 18.9 to 20.6 | 0.8 | 6.5 | 16.6 | 29.8 | 49.3 | 23.9 |
| 20.6 to 22.3 | 0.5 | 5.0 | 10.7 | 22.4 | 31.5 | 16.1 |
| 22.3 to 24.0 | 1.6 | 11.1 | 30.0 | 56.5 | 83.4 | 36.9 |
| 24.0 to 25.7 | 2.3 | 12.4 | 35.3 | 64.3 | 99.8 | 39.0 |
| 25.7 to 27.4 | 2.1 | 10.8 | 32.3 | 61.9 | 91.9 | 36.0 |
| 27.4 to 29.1 | 2.2 | 11.3 | 30.8 | 57.2 | 86.1 | 33.5 |
| 29.1 to 30.9 | 2.3 | 9.9 | 27.7 | 54.3 | 79.4 | 29.8 |
| 30.9 to 32.6 | 0.9 | 4.0 | 11.3 | 23.0 | 32.6 | 11.2 |
| 32.6 to 34.3 | 0.1 | 0.7 | 1.4 | 3.2 | 4.4 | 1.5 |
| 42.9 to 44.6 | 0.9 | 3.5 | 10.3 | 18.9 | 29.5 | 10.4 |
| 44.6 to 46.3 | 0.1 | 0.3 | 0.7 | 1.3 | 1.7 | 0.7 |
| 46.3 to 48.0 | 0.3 | 0.9 | 3.3 | 6.0 | 7.9 | 2.9 |
| 48.0 to 49.7 | 0.4 | 2.2 | 6.6 | 11.4 | 17.0 | 6.1 |
| 49.7 to 51.4 | 0.7 | 3.4 | 10.7 | 19.6 | 26.3 | 9.6 |
| 51.4 to 53.1 | 0.7 | 2.8 | 9.1 | 16.7 | 24.0 | 8.3 |
| 53.1 to 54.9 | 0.8 | 3.2 | 10.1 | 17.7 | 24.7 | 8.8 |
| 54.9 to 56.6 | 0.5 | 2.0 | 6.4 | 11.6 | 16.2 | 5.7 |
| 56.6 to 58.3 | 0.4 | 1.9 | 6.2 | 10.4 | 16.0 | 5.3 |
| 58.3 to 60.0 | 0.9 | 3.3 | 11.2 | 19.4 | 28.3 | 9.3 |
| 60.0 to 61.7 | 0.3 | 1.1 | 3.6 | 6.2 | 9.5 | 3.1 |
| 61.7 to 63.4 | 0.1 | 0.3 | 1.0 | 2.1 | 2.8 | 0.9 |
| 63.4 to 65.1 | 0.0 | 0.1 | 0.5 | 0.9 | 1.2 | 0.4 |
| 65.1 to 66.9 | 0.0 | 0.0 | 0.2 | 0.4 | 0.5 | 0.2 |

These are the peaks of the mean spectrum at 20 K. A peak is a bin, 0.86 meV wide, that stands over three combined standard errors above the dip between it and any higher one. The search starts after the first bin that lies wholly above 0.1 THz, and at most the ten highest are listed.

| Energy (meV) | THz | S (fm² per meV and atom) | Standard error of S over ten batches of directions |
| --- | --- | --- | --- |
| 3.9 | 0.93 | 0.6506 | ±0.0087 |
| 16.7 | 4.04 | 0.1084 | ±0.0007 |
| 20.1 | 4.87 | 0.0454 | ±0.0009 |
| 22.7 | 5.49 | 0.0584 | ±0.0007 |
| 24.4 | 5.91 | 0.0711 | ±0.0013 |
| 27.0 | 6.53 | 0.0641 | ±0.0007 |
| 28.7 | 6.94 | 0.0582 | ±0.0007 |
| 43.3 | 10.47 | 0.0311 | ±0.0006 |
| 51.0 | 12.33 | 0.0175 | ±0.0003 |
| 58.7 | 14.20 | 0.0179 | ±0.0003 |

### Limits

As a test, six supercells were drawn from the harmonic phonons' own distribution of displacements, with zero-point motion. This is the rms force that the harmonic constants miss in them, as a share of the whole, at the first of 100, 300 and 600 K where it passes 40%. The test's supercell is smaller than the phonons', and has harmonic constants of its own. A large share need not shift an element's mean frequency much.

| T (K) | All atoms of ordering F2-1 | Si | Se | Sn | Hg |
| --- | --- | --- | --- | --- | --- |
| 300 | 25% | 23% | 25% | 23% | 45% |

| T (K) | All atoms of ordering F2-5 | Si | Se | Sn | Hg |
| --- | --- | --- | --- | --- | --- |
| 600 | 34% | 29% | 34% | 31% | 62% |

The bars cover the sampling alone. Incoherent scattering, absorption, scattering by several phonons and the modes' widths are left out, as is which Q and E an instrument can reach. With the force constants interpolated between the supercell's own wave vectors, ordering F2-1 has imaginary modes down to 0.47i THz, which are left out of any sum that meets them. At q = (5/37, 2/37, 10/37) in the conventional cell's reciprocal axes, interpolation gives 0.47i THz, and a supercell that holds that wave vector gives 0.38 THz. So that mode is an artefact of the interpolation. False softness tends to overstate the atoms' thermal motion, and makes other values that hang on the lowest modes less sure. With the force constants interpolated between the supercell's own wave vectors, ordering F2-5 has imaginary modes down to 0.41i THz, which are left out of any sum that meets them. At q = (−1/19, −2/19, −2/19) in the conventional cell's reciprocal axes, interpolation gives 0.41i THz, and a supercell that holds that wave vector gives 0.24 THz. So that mode is an artefact of the interpolation. False softness tends to overstate the atoms' thermal motion, and makes other values that hang on the lowest modes less sure. For Hg in ordering F2-1 45% of the rms force isn't harmonic at 300 K, so that element's motion is rough from there. For Hg in ordering F2-5 62% of the rms force isn't harmonic at 600 K, so that element's motion is rough from there. No separate long-range electric term is added to the phonons, so the splitting of longitudinal from transverse optical modes is missing at Γ and rough near it. Neutrons are strongly absorbed by natural Hg, and that absorption is left out.

## Powder patterns and thermal motion of polymorph F2

DFT here is VASP in r²SCAN+rVV10.

The phonons here are calculated in the learned interatomic potential that was used for the structure search.

A powder pattern is how a laboratory would recognise the phase. The lines' places follow from the cell by Bragg's law, λ = 2d sin θ, and their strengths from the structure factor F = Σ f·exp(−2π² g·U·g)·exp(2πi g·r), summed over the atoms. Here g is the reciprocal vector of length 1/d, r an atom's place, U its tensor of mean square displacements, and f its scattering strength. For X-rays f starts at the atomic number and falls with sin θ/λ, and for neutrons it's a fixed length, which doesn't grow with the atomic number. Both come from standard tables for neutral, natural atoms. The wavelength is set to λ = 1.5406 Å (copper Kα₁) throughout.

Polymorph F2 is an ensemble of orderings. Patterns were simulated for ordering F2-1 (P1, 28 atoms) and ordering F2-5 (P1, 56 atoms), which stand for 92% and 8% of its weight at 300 K, each for itself and for any uncalculated orderings that are assigned to it. The drawn pattern is their sum with those weights. Each is a periodic ordering, so disorder within a crystal isn't included.

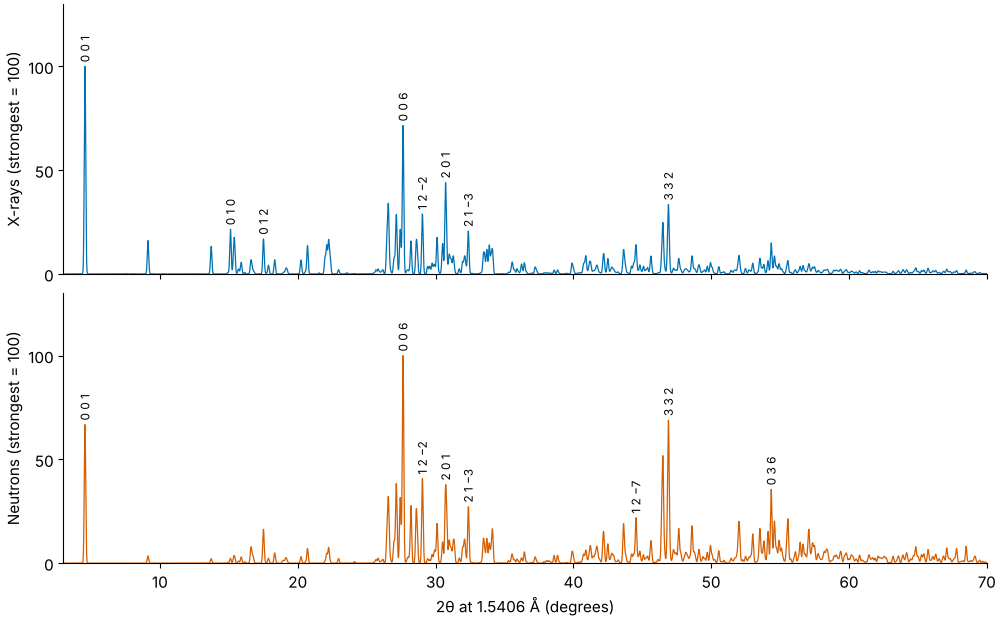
The calculated powder pattern of ordering F2-1 and ordering F2-5, added by their weights as separate crystallites, for X-rays (top) and neutrons (bottom). Lines are given a full width of 0.12°, and some strong peaks are labelled, in the conventional cell of ordering F2-1, by the reflection that adds the most at their top. Every ordering is drawn in its static cell, since not all have an expansion.

### Ordering F2-1

DFT's static cell, in P1, has a = 6.701, b = 6.744 and c = 19.618 Å, with α = 84.2°, β = 80.5° and γ = 60.3°. The thermal strain comes from the learned potential's phonons in twelve strained cells. To first order it is the elastic compliance times Σ E·γ/V, where E is a mode's energy with its zero-point part, γ its Grüneisen tensor and V the volume. At 300 K that gives 0.35%, 0.46% and 0.66% along a, b and c. The cell then has a = 6.725, b = 6.775 and c = 19.748 Å, with α = 84.1°, β = 80.6° and γ = 60.2°, which is 1.5% larger in volume. The fractional coordinates are left as DFT's.

#### Thermal motion

An atom of mass m has U = Σ E·e·e*/(m·ω²), averaged over the mesh's wave vectors and summed over the branches, where E is a mode's energy with its zero-point part and e the atom's part of its eigenvector. These come from the learned potential's harmonic phonons, on a mesh of 12×12×4. A finite mesh misses a little of the longest waves' motion. At 300 K the distinct sites have the following, in Å², with B = 8π²U for the mean.

| Element and Wyckoff letter | x | y | z | Least U | Middle | Greatest | Mean U | B |
| --- | --- | --- | --- | --- | --- | --- | --- | --- |
| Si a | 0.1114 | 0.4884 | 0.0639 | 0.0100 | 0.0130 | 0.0146 | 0.0125 | 0.99 |
| Si a | 0.1117 | 0.8252 | 0.4040 | 0.0105 | 0.0137 | 0.0167 | 0.0137 | 1.08 |
| Si a | 0.8019 | 0.8360 | 0.3089 | 0.0101 | 0.0132 | 0.0148 | 0.0127 | 1.00 |
| Si a | 0.3524 | 0.5112 | 0.5545 | 0.0113 | 0.0131 | 0.0156 | 0.0133 | 1.05 |
| Si a | 0.7902 | 0.8283 | 0.9687 | 0.0107 | 0.0144 | 0.0163 | 0.0138 | 1.09 |
| Si a | 0.5657 | 0.8337 | 0.8164 | 0.0117 | 0.0125 | 0.0157 | 0.0133 | 1.05 |
| Se a | 0.3499 | 0.5725 | 0.1048 | 0.0118 | 0.0149 | 0.0330 | 0.0199 | 1.57 |
| Se a | 0.1460 | 0.1478 | 0.1082 | 0.0100 | 0.0133 | 0.0187 | 0.0140 | 1.11 |
| Se a | 0.7390 | 0.7979 | 0.0878 | 0.0108 | 0.0130 | 0.0140 | 0.0126 | 0.99 |
| Se a | 0.7693 | 0.8230 | 0.4284 | 0.0127 | 0.0160 | 0.0295 | 0.0194 | 1.53 |
| Se a | 0.3404 | 0.1944 | 0.6034 | 0.0123 | 0.0134 | 0.0273 | 0.0177 | 1.40 |
| Se a | 0.4251 | 0.5000 | 0.4369 | 0.0118 | 0.0153 | 0.0395 | 0.0222 | 1.76 |
| Se a | 0.1682 | 0.8034 | 0.2854 | 0.0111 | 0.0126 | 0.0146 | 0.0128 | 1.01 |
| Se a | 0.7583 | 0.5791 | 0.2606 | 0.0105 | 0.0147 | 0.0324 | 0.0192 | 1.52 |
| Se a | 0.5574 | 0.1912 | 0.2689 | 0.0114 | 0.0149 | 0.0217 | 0.0160 | 1.26 |
| Se a | 0.1021 | 0.1598 | 0.4200 | 0.0131 | 0.0160 | 0.0399 | 0.0230 | 1.81 |
| Se a | 0.6425 | 0.5104 | 0.6025 | 0.0115 | 0.0151 | 0.0248 | 0.0171 | 1.35 |
| Se a | 0.0134 | 0.8111 | 0.6006 | 0.0136 | 0.0144 | 0.0278 | 0.0186 | 1.47 |
| Se a | 0.4786 | 0.8333 | 0.9334 | 0.0131 | 0.0149 | 0.0272 | 0.0184 | 1.45 |
| Se a | 0.8025 | 0.1613 | 0.9506 | 0.0136 | 0.0160 | 0.0322 | 0.0206 | 1.63 |
| Se a | 0.1300 | 0.4986 | 0.9449 | 0.0132 | 0.0146 | 0.0299 | 0.0192 | 1.52 |
| Se a | 0.5870 | 0.1412 | 0.7633 | 0.0118 | 0.0148 | 0.0276 | 0.0181 | 1.43 |
| Se a | 0.9064 | 0.5280 | 0.7723 | 0.0123 | 0.0140 | 0.0268 | 0.0177 | 1.40 |
| Se a | 0.2779 | 0.8235 | 0.7713 | 0.0115 | 0.0154 | 0.0262 | 0.0177 | 1.40 |
| Sn a | 0.8929 | 0.1658 | 0.8197 | 0.0118 | 0.0146 | 0.0173 | 0.0146 | 1.15 |
| Sn a | 0.0252 | 0.1730 | 0.5512 | 0.0118 | 0.0150 | 0.0172 | 0.0147 | 1.16 |
| Hg a | 0.1737 | 0.2384 | 0.2408 | 0.0148 | 0.0335 | 0.0471 | 0.0318 | 2.51 |
| Hg a | 0.7267 | 0.2048 | 0.1300 | 0.0150 | 0.0297 | 0.0460 | 0.0302 | 2.39 |

| T (K) | Mean U of Si | Mean U of Se | Mean U of Sn | Mean U of Hg |
| --- | --- | --- | --- | --- |
| 0 | 0.0025 | 0.0023 | 0.0017 | 0.0022 |
| 100 | 0.0053 | 0.0064 | 0.0051 | 0.0105 |
| 200 | 0.0091 | 0.0121 | 0.0098 | 0.0207 |
| 300 | 0.0132 | 0.0180 | 0.0146 | 0.0310 |
| 400 | 0.0174 | 0.0239 | 0.0194 | 0.0413 |
| 600 | 0.0258 | 0.0358 | 0.0290 | 0.0619 |
| 900 | 0.0384 | 0.0536 | 0.0435 | 0.0929 |

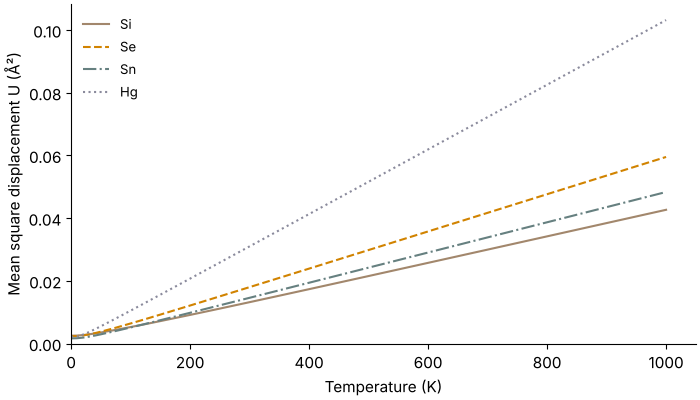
The harmonic mean square displacement along one direction in ordering F2-1, averaged over directions and over each element's atoms. What remains at 0 K is zero-point motion.

#### The strongest X-ray line, worked through

For 0 0 1, d = 19.4736 Å, so 2θ = 4.53° and sin θ/λ = 0.0257 per Å. Each element's sum is over its atoms in the calculated cell of 28, and holds their phases and thermal factors.

| Element | f (electrons) | Sum, real part | Imaginary part |
| --- | --- | --- | --- |
| Si | 13.84 | 0.179 | 0.444 |
| Se | 33.80 | 0.076 | 0.209 |
| Sn | 49.71 | −0.524 | −1.221 |
| Hg | 79.67 | 0.741 | 1.724 |

Adding f times each sum gives |F| = 97.6 electrons. The line's strength is |F|² times the number of equivalent reflections, 2, times the Lorentz and polarisation factor (1 + cos²2θ)/(sin²θ·cos θ) = 1275.2. Neutrons have the same form without the factor 1 + cos²2θ.

#### Lines

From 2θ = 3.1° to 70°, 346 distinct reflections reach 1% of the strongest for X-rays or for neutrons. These are the 150 strongest. Reflections that overlap are listed apart.

| h k l | d (Å) | 2θ (°) | Equivalents | X-ray F (electrons) | X-ray strength (strongest = 100) | Neutron F (fm) | Neutron strength (strongest = 100) |
| --- | --- | --- | --- | --- | --- | --- | --- |
| 0 0 1 | 19.4736 | 4.53 | 2 | 97.6 | 100.0 | 19.3 | 65.5 |
| 0 0 2 | 9.7368 | 9.08 | 2 | 78.4 | 16.0 | 8.8 | 3.4 |
| 0 0 3 | 6.4912 | 13.63 | 2 | 107.9 | 13.3 | 10.4 | 2.1 |
| 0 1 0 | 5.8798 | 15.06 | 2 | 151.4 | 21.5 | 11.6 | 2.2 |
| 1 0 0 | 5.7878 | 15.30 | 2 | 93.9 | 8.0 | 11.9 | 2.2 |
| 1 1 1 | 5.7799 | 15.32 | 2 | 72.0 | 4.7 | 5.8 | 0.5 |
| 1 0 1 | 5.7567 | 15.38 | 2 | 96.7 | 8.4 | 11.1 | 1.9 |
| 0 1 −1 | 5.5890 | 15.84 | 2 | 82.2 | 5.7 | 14.5 | 3.1 |
| 1 0 −1 | 5.3603 | 16.52 | 2 | 88.3 | 6.0 | 22.8 | 7.0 |
| 1 1 −1 | 5.3100 | 16.68 | 2 | 36.5 | 1.0 | 15.7 | 3.2 |
| 0 1 2 | 5.0918 | 17.40 | 2 | 157.0 | 17.2 | 36.8 | 16.5 |
| 0 1 −2 | 4.9767 | 17.81 | 2 | 82.8 | 4.5 | 14.6 | 2.5 |
| 0 0 4 | 4.8684 | 18.21 | 2 | 104.8 | 7.0 | 21.1 | 5.0 |
| 0 1 3 | 4.4150 | 20.10 | 2 | 117.5 | 7.1 | 18.7 | 3.2 |
| 0 1 −3 | 4.3028 | 20.63 | 2 | 173.2 | 14.7 | 29.2 | 7.5 |
| 1 0 −3 | 4.0647 | 21.85 | 2 | 126.8 | 7.0 | 5.4 | 0.2 |
| 1 1 4 | 4.0426 | 21.97 | 2 | 182.9 | 14.4 | 25.0 | 4.8 |
| 1 1 −3 | 4.0131 | 22.13 | 2 | 198.4 | 16.7 | 32.2 | 7.9 |
| 1 0 4 | 3.9908 | 22.26 | 2 | 130.2 | 7.1 | 8.5 | 0.5 |
| 1 −1 0 | 3.3808 | 26.34 | 2 | 110.0 | 3.6 | 21.2 | 2.4 |
| 1 2 1 | 3.3798 | 26.35 | 2 | 204.5 | 12.3 | 44.4 | 10.7 |
| 1 −1 1 | 3.3659 | 26.46 | 2 | 188.1 | 10.3 | 43.0 | 10.0 |
| 2 1 1 | 3.3622 | 26.49 | 2 | 284.3 | 23.5 | 63.2 | 21.5 |
| 2 1 0 | 3.3167 | 26.86 | 2 | 112.2 | 3.5 | 31.9 | 5.3 |
| 2 1 2 | 3.3097 | 26.92 | 2 | 141.8 | 5.6 | 36.7 | 7.1 |
| −1 1 1 | 3.2970 | 27.02 | 2 | 310.4 | 26.8 | 83.3 | 36.0 |
| 1 2 2 | 3.2927 | 27.06 | 2 | 158.1 | 6.9 | 39.1 | 7.9 |
| 1 2 −1 | 3.2620 | 27.32 | 2 | 275.5 | 20.6 | 75.8 | 29.1 |
| 1 −1 2 | 3.2562 | 27.37 | 2 | 92.9 | 2.3 | 28.1 | 4.0 |
| 0 0 6 | 3.2456 | 27.46 | 2 | 521.2 | 73.1 | 141.0 | 100.0 |
| 2 1 3 | 3.1718 | 28.11 | 2 | 256.9 | 16.9 | 77.5 | 28.9 |
| −1 1 2 | 3.1347 | 28.45 | 2 | 242.5 | 14.7 | 72.1 | 24.4 |
| 1 2 3 | 3.1280 | 28.51 | 2 | 191.3 | 9.1 | 46.1 | 10.0 |
| 1 2 −2 | 3.0845 | 28.92 | 2 | 335.4 | 27.1 | 90.6 | 37.4 |
| 1 0 −5 | 3.0521 | 29.24 | 2 | 118.5 | 3.3 | 19.8 | 1.8 |
| 1 1 6 | 3.0373 | 29.38 | 2 | 130.1 | 3.9 | 19.6 | 1.7 |
| 1 1 −5 | 3.0176 | 29.58 | 2 | 152.4 | 5.3 | 31.2 | 4.3 |
| 2 1 −2 | 2.9933 | 29.83 | 2 | 47.1 | 0.5 | 26.8 | 3.1 |
| 2 1 4 | 2.9778 | 29.98 | 2 | 288.9 | 18.6 | 68.1 | 19.8 |
| 0 2 0 | 2.9399 | 30.38 | 2 | 265.1 | 15.2 | 49.9 | 10.3 |
| −1 1 3 | 2.9259 | 30.53 | 2 | 170.1 | 6.2 | 32.9 | 4.5 |
| 2 2 1 | 2.9191 | 30.60 | 2 | 272.7 | 15.9 | 51.7 | 10.9 |
| 2 0 1 | 2.9183 | 30.61 | 2 | 317.5 | 21.5 | 65.0 | 17.3 |
| 1 2 4 | 2.9180 | 30.61 | 2 | 217.3 | 10.1 | 67.6 | 18.7 |
| 0 2 −1 | 2.8959 | 30.85 | 2 | 137.2 | 4.0 | 31.2 | 3.9 |
| 2 0 0 | 2.8939 | 30.87 | 2 | 153.3 | 4.9 | 39.0 | 6.1 |
| 2 0 2 | 2.8784 | 31.05 | 2 | 129.3 | 3.5 | 30.8 | 3.8 |
| 1 2 −3 | 2.8688 | 31.15 | 2 | 192.9 | 7.6 | 41.0 | 6.7 |
| 1 −1 4 | 2.8603 | 31.25 | 2 | 101.1 | 2.1 | 45.7 | 8.2 |
| 2 0 −1 | 2.8097 | 31.82 | 2 | 163.7 | 5.3 | 39.5 | 5.9 |
| 2 2 3 | 2.8018 | 31.92 | 2 | 142.4 | 4.0 | 39.6 | 5.9 |
| 0 2 −2 | 2.7945 | 32.00 | 2 | 172.2 | 5.7 | 45.3 | 7.7 |
| 0 0 7 | 2.7819 | 32.15 | 2 | 224.2 | 9.6 | 47.0 | 8.3 |
| 2 1 −3 | 2.7748 | 32.23 | 2 | 257.0 | 12.6 | 74.5 | 20.6 |
| 1 2 5 | 2.6923 | 33.25 | 2 | 222.7 | 8.8 | 56.8 | 11.3 |
| 1 0 −6 | 2.6854 | 33.34 | 2 | 172.7 | 5.3 | 36.6 | 4.7 |
| 1 1 7 | 2.6734 | 33.49 | 2 | 230.7 | 9.3 | 52.4 | 9.5 |
| 1 1 −6 | 2.6576 | 33.70 | 2 | 197.4 | 6.8 | 35.7 | 4.4 |
| 0 2 −3 | 2.6524 | 33.77 | 2 | 167.3 | 4.8 | 32.4 | 3.6 |
| 1 0 7 | 2.6457 | 33.85 | 2 | 157.3 | 4.2 | 27.1 | 2.5 |
| 1 2 −4 | 2.6427 | 33.89 | 2 | 133.7 | 3.1 | 32.3 | 3.5 |
| 1 −1 5 | 2.6343 | 34.00 | 2 | 258.1 | 11.3 | 69.3 | 16.2 |
| 0 1 7 | 2.5402 | 35.31 | 2 | 182.4 | 5.2 | 31.7 | 3.2 |
| 0 1 −7 | 2.4899 | 36.04 | 2 | 157.4 | 3.7 | 25.2 | 1.9 |
| −1 1 5 | 2.4789 | 36.21 | 2 | 198.5 | 5.8 | 43.8 | 5.8 |
| 1 2 −5 | 2.4244 | 37.05 | 2 | 156.4 | 3.4 | 32.8 | 3.1 |
| 2 1 −5 | 2.3426 | 38.40 | 2 | 121.2 | 1.9 | 37.8 | 3.9 |
| 2 1 7 | 2.3277 | 38.65 | 2 | 123.9 | 2.0 | 38.0 | 3.8 |
| −1 1 6 | 2.2727 | 39.62 | 2 | 201.1 | 4.9 | 43.1 | 4.7 |
| 0 1 8 | 2.2699 | 39.67 | 2 | 126.5 | 1.9 | 36.4 | 3.4 |
| 1 2 −6 | 2.2230 | 40.55 | 2 | 181.0 | 3.8 | 36.4 | 3.2 |
| 2 3 1 | 2.2135 | 40.73 | 2 | 181.5 | 3.8 | 36.2 | 3.2 |
| −1 2 1 | 2.1978 | 41.03 | 2 | 124.8 | 1.7 | 40.0 | 3.8 |
| 2 0 −5 | 2.1901 | 41.18 | 2 | 111.0 | 1.4 | 36.0 | 3.1 |
| 2 2 7 | 2.1783 | 41.42 | 2 | 155.8 | 2.7 | 47.2 | 5.2 |
| 2 1 −6 | 2.1501 | 41.99 | 2 | 186.7 | 3.7 | 44.8 | 4.6 |
| −1 2 2 | 2.1499 | 41.99 | 2 | 143.2 | 2.2 | 36.9 | 3.1 |
| 2 −1 3 | 2.1469 | 42.05 | 2 | 151.9 | 2.5 | 42.9 | 4.2 |
| 2 1 8 | 2.1367 | 42.26 | 2 | 263.2 | 7.3 | 62.5 | 8.9 |
| 3 1 4 | 2.1126 | 42.77 | 2 | 139.1 | 2.0 | 40.2 | 3.6 |
| −1 1 7 | 2.0863 | 43.33 | 2 | 276.6 | 7.6 | 83.8 | 15.2 |
| 2 −1 4 | 2.0795 | 43.48 | 2 | 172.4 | 2.9 | 38.9 | 3.3 |
| 3 1 −2 | 2.0550 | 44.03 | 2 | 187.6 | 3.4 | 39.6 | 3.3 |
| 3 2 −2 | 2.0484 | 44.18 | 2 | 194.8 | 3.6 | 40.1 | 3.4 |
| 0 2 7 | 2.0473 | 44.20 | 2 | 183.6 | 3.2 | 37.3 | 2.9 |
| 1 2 −7 | 2.0419 | 44.33 | 2 | 256.5 | 6.2 | 81.5 | 13.9 |
| 3 1 5 | 2.0395 | 44.38 | 2 | 203.5 | 3.9 | 45.0 | 4.2 |
| 2 0 −6 | 2.0323 | 44.55 | 2 | 217.7 | 4.4 | 51.9 | 5.6 |
| 2 2 8 | 2.0213 | 44.80 | 2 | 204.8 | 3.9 | 44.6 | 4.1 |
| 2 0 8 | 1.9954 | 45.42 | 2 | 209.4 | 3.9 | 47.4 | 4.5 |
| 0 2 −7 | 1.9951 | 45.42 | 2 | 195.2 | 3.4 | 45.2 | 4.1 |
| 2 1 9 | 1.9658 | 46.14 | 2 | 250.5 | 5.4 | 87.9 | 15.0 |
| 0 3 0 | 1.9599 | 46.29 | 2 | 525.5 | 23.7 | 157.4 | 48.0 |
| 3 0 1 | 1.9449 | 46.66 | 2 | 301.5 | 7.6 | 89.7 | 15.4 |
| 3 3 2 | 1.9443 | 46.68 | 2 | 402.4 | 13.6 | 120.5 | 27.7 |
| 3 3 1 | 1.9429 | 46.71 | 2 | 270.1 | 6.1 | 82.6 | 13.0 |
| 3 0 2 | 1.9414 | 46.75 | 2 | 384.1 | 12.4 | 116.2 | 25.7 |
| 3 0 0 | 1.9293 | 47.07 | 2 | 137.4 | 1.6 | 44.6 | 3.7 |
| 3 3 0 | 1.9225 | 47.24 | 2 | 113.3 | 1.0 | 41.7 | 3.3 |
| −1 1 8 | 1.9204 | 47.30 | 2 | 301.4 | 7.4 | 94.5 | 16.7 |
| 1 2 9 | 1.9147 | 47.44 | 2 | 146.1 | 1.7 | 46.4 | 4.0 |
| 3 0 −1 | 1.8958 | 47.95 | 2 | 138.2 | 1.5 | 41.0 | 3.1 |
| 1 2 −8 | 1.8810 | 48.35 | 2 | 315.8 | 7.7 | 97.6 | 17.1 |
| 3 1 7 | 1.8605 | 48.92 | 2 | 177.1 | 2.4 | 47.0 | 3.9 |
| 3 3 5 | 1.8411 | 49.46 | 2 | 219.7 | 3.6 | 52.7 | 4.8 |
| 0 1 −10 | 1.8345 | 49.66 | 2 | 209.9 | 3.2 | 55.6 | 5.3 |
| 3 0 5 | 1.8261 | 49.90 | 2 | 206.2 | 3.1 | 46.1 | 3.6 |
| 2 1 10 | 1.8143 | 50.25 | 2 | 224.2 | 3.6 | 59.5 | 6.0 |
| 1 2 10 | 1.7687 | 51.64 | 2 | 281.1 | 5.3 | 97.2 | 15.2 |
| 1 2 −9 | 1.7390 | 52.59 | 2 | 137.8 | 1.2 | 46.2 | 3.3 |
| 1 −1 10 | 1.7341 | 52.75 | 2 | 267.9 | 4.6 | 90.2 | 12.7 |
| 3 0 −4 | 1.7184 | 53.26 | 2 | 339.8 | 7.2 | 101.3 | 15.7 |
| 2 −1 8 | 1.7122 | 53.47 | 2 | 201.0 | 2.5 | 48.5 | 3.6 |
| 3 3 7 | 1.7107 | 53.52 | 2 | 255.4 | 4.0 | 78.2 | 9.3 |
| 3 3 −4 | 1.7002 | 53.88 | 2 | 327.3 | 6.5 | 101.0 | 15.3 |
| 0 3 6 | 1.6973 | 53.98 | 2 | 333.1 | 6.7 | 109.8 | 18.1 |
| 2 4 1 | 1.6935 | 54.11 | 2 | 166.4 | 1.7 | 51.0 | 3.9 |
| 2 −2 1 | 1.6930 | 54.13 | 2 | 230.8 | 3.2 | 61.4 | 5.6 |
| 3 0 7 | 1.6920 | 54.16 | 2 | 282.8 | 4.8 | 83.3 | 10.4 |
| 2 1 −9 | 1.6898 | 54.24 | 2 | 383.3 | 8.8 | 114.7 | 19.6 |
| 4 2 2 | 1.6811 | 54.54 | 2 | 228.2 | 3.1 | 59.8 | 5.3 |
| 2 1 11 | 1.6805 | 54.56 | 2 | 212.8 | 2.7 | 56.8 | 4.8 |
| 4 2 1 | 1.6758 | 54.73 | 2 | 203.5 | 2.4 | 61.9 | 5.6 |
| 2 4 3 | 1.6738 | 54.80 | 2 | 200.5 | 2.3 | 67.6 | 6.7 |
| 2 −2 3 | 1.6608 | 55.27 | 2 | 194.5 | 2.2 | 69.0 | 6.9 |
| 0 3 −6 | 1.6589 | 55.34 | 2 | 288.9 | 4.8 | 102.1 | 15.0 |
| 4 2 0 | 1.6584 | 55.36 | 2 | 175.8 | 1.8 | 66.1 | 6.3 |
| 2 4 4 | 1.6463 | 55.79 | 2 | 176.5 | 1.7 | 53.2 | 4.0 |
| 1 2 11 | 1.6400 | 56.03 | 2 | 206.8 | 2.4 | 55.6 | 4.4 |
| 3 3 8 | 1.6375 | 56.12 | 2 | 160.0 | 1.4 | 64.4 | 5.9 |
| 2 −2 4 | 1.6281 | 56.48 | 2 | 218.3 | 2.6 | 61.0 | 5.2 |
| 0 0 12 | 1.6228 | 56.68 | 2 | 162.0 | 1.4 | 63.5 | 5.6 |
| 3 0 8 | 1.6182 | 56.85 | 2 | 115.8 | 0.7 | 57.8 | 4.6 |
| −2 2 3 | 1.6119 | 57.09 | 2 | 137.7 | 1.0 | 52.4 | 3.8 |
| 1 −1 11 | 1.6094 | 57.19 | 2 | 244.6 | 3.2 | 72.3 | 7.2 |
| 1 4 3 | 1.6030 | 57.44 | 2 | 175.2 | 1.6 | 54.1 | 4.0 |
| 2 4 −3 | 1.5900 | 57.95 | 2 | 155.5 | 1.2 | 55.5 | 4.1 |
| 4 2 6 | 1.5859 | 58.12 | 2 | 139.9 | 1.0 | 53.1 | 3.8 |
| 3 4 −1 | 1.5845 | 58.17 | 2 | 154.1 | 1.2 | 51.8 | 3.6 |
| 3 3 9 | 1.5627 | 59.07 | 2 | 151.7 | 1.1 | 50.3 | 3.3 |
| 3 3 −6 | 1.5518 | 59.52 | 2 | 155.3 | 1.2 | 51.1 | 3.4 |
| 2 −1 10 | 1.5291 | 60.50 | 2 | 180.4 | 1.5 | 53.4 | 3.6 |
| −2 1 9 | 1.4793 | 62.76 | 2 | 172.1 | 1.3 | 51.0 | 3.1 |
| 2 4 8 | 1.4590 | 63.74 | 2 | 179.9 | 1.3 | 52.2 | 3.2 |
| 4 2 −5 | 1.4429 | 64.53 | 2 | 240.0 | 2.3 | 72.1 | 5.9 |
| 2 −2 8 | 1.4301 | 65.18 | 2 | 196.7 | 1.5 | 56.9 | 3.6 |
| −1 1 12 | 1.4292 | 65.23 | 2 | 198.0 | 1.6 | 58.3 | 3.8 |
| 2 4 9 | 1.4028 | 66.61 | 2 | 214.8 | 1.7 | 76.1 | 6.3 |
| 4 2 −6 | 1.3874 | 67.45 | 2 | 204.3 | 1.5 | 80.3 | 6.9 |
| 2 −2 9 | 1.3736 | 68.22 | 2 | 224.2 | 1.8 | 85.9 | 7.8 |

### Ordering F2-5

DFT's static cell, in P1, has a = 6.687, b = 11.943 and c = 19.768 Å, with α = 100.3°, β = 94.8° and γ = 90.7°. No thermal expansion could be calculated for it, so that cell is used, and a warm sample's lines would shift.

#### Thermal motion

An atom of mass m has U = Σ E·e·e*/(m·ω²), averaged over the mesh's wave vectors and summed over the branches, where E is a mode's energy with its zero-point part and e the atom's part of its eigenvector. These come from the learned potential's harmonic phonons, on a mesh of 12×6×4. A finite mesh misses a little of the longest waves' motion. At 300 K the distinct sites have the following, in Å², with B = 8π²U for the mean.

| Element and Wyckoff letter | x | y | z | Least U | Middle | Greatest | Mean U | B |
| --- | --- | --- | --- | --- | --- | --- | --- | --- |
| Si a | 0.9288 | 0.4136 | 0.9367 | 0.0098 | 0.0123 | 0.0141 | 0.0121 | 0.95 |
| Si a | 0.4136 | 0.2446 | 0.5988 | 0.0106 | 0.0141 | 0.0170 | 0.0139 | 1.10 |
| Si a | 0.6017 | 0.4476 | 0.6928 | 0.0101 | 0.0129 | 0.0150 | 0.0127 | 1.00 |
| Si a | 0.3020 | 0.1174 | 0.0325 | 0.0104 | 0.0140 | 0.0160 | 0.0134 | 1.06 |
| Si a | 0.4860 | 0.3077 | 0.1843 | 0.0115 | 0.0125 | 0.0149 | 0.0130 | 1.03 |
| Si a | 0.4285 | 0.9130 | 0.9354 | 0.0098 | 0.0122 | 0.0145 | 0.0122 | 0.96 |
| Si a | 0.9009 | 0.7475 | 0.5910 | 0.0101 | 0.0131 | 0.0162 | 0.0131 | 1.04 |
| Si a | 0.0899 | 0.9476 | 0.6901 | 0.0099 | 0.0126 | 0.0143 | 0.0123 | 0.97 |
| Si a | 0.0271 | 0.5520 | 0.4471 | 0.0109 | 0.0122 | 0.0147 | 0.0126 | 0.99 |
| Si a | 0.7981 | 0.6174 | 0.0327 | 0.0104 | 0.0140 | 0.0160 | 0.0135 | 1.06 |
| Si a | 0.9820 | 0.8076 | 0.1839 | 0.0114 | 0.0124 | 0.0149 | 0.0129 | 1.02 |
| Si a | 0.5320 | 0.7036 | 0.4483 | 0.0105 | 0.0133 | 0.0155 | 0.0131 | 1.03 |
| Se a | 0.7042 | 0.2722 | 0.8993 | 0.0112 | 0.0142 | 0.0308 | 0.0187 | 1.48 |
| Se a | 0.2279 | 0.3794 | 0.8904 | 0.0099 | 0.0128 | 0.0185 | 0.0137 | 1.08 |
| Se a | 0.2933 | 0.0834 | 0.9138 | 0.0107 | 0.0124 | 0.0133 | 0.0121 | 0.96 |
| Se a | 0.5788 | 0.3977 | 0.5737 | 0.0124 | 0.0166 | 0.0312 | 0.0201 | 1.59 |
| Se a | 0.8768 | 0.0321 | 0.3913 | 0.0127 | 0.0157 | 0.0317 | 0.0200 | 1.58 |
| Se a | 0.5611 | 0.0728 | 0.5773 | 0.0124 | 0.0161 | 0.0467 | 0.0251 | 1.98 |
| Se a | 0.4623 | 0.2827 | 0.7172 | 0.0112 | 0.0119 | 0.0151 | 0.0127 | 1.00 |
| Se a | 0.9050 | 0.4896 | 0.7452 | 0.0105 | 0.0145 | 0.0325 | 0.0192 | 1.51 |
| Se a | 0.8836 | 0.0907 | 0.7324 | 0.0110 | 0.0140 | 0.0203 | 0.0151 | 1.19 |
| Se a | 0.0747 | 0.2474 | 0.5769 | 0.0135 | 0.0167 | 0.0405 | 0.0236 | 1.86 |
| Se a | 0.8722 | 0.3825 | 0.3960 | 0.0111 | 0.0149 | 0.0256 | 0.0172 | 1.36 |
| Se a | 0.3869 | 0.1954 | 0.3946 | 0.0141 | 0.0163 | 0.0355 | 0.0220 | 1.73 |
| Se a | 0.4688 | 0.2891 | 0.0676 | 0.0126 | 0.0144 | 0.0274 | 0.0181 | 1.43 |
| Se a | 0.9705 | 0.1167 | 0.0503 | 0.0132 | 0.0156 | 0.0327 | 0.0205 | 1.62 |
| Se a | 0.9759 | 0.4652 | 0.0557 | 0.0128 | 0.0144 | 0.0284 | 0.0185 | 1.46 |
| Se a | 0.1961 | 0.3177 | 0.2379 | 0.0116 | 0.0153 | 0.0257 | 0.0176 | 1.39 |
| Se a | 0.6448 | 0.1639 | 0.2281 | 0.0120 | 0.0137 | 0.0273 | 0.0177 | 1.40 |
| Se a | 0.6571 | 0.4744 | 0.2299 | 0.0113 | 0.0151 | 0.0273 | 0.0179 | 1.41 |
| Se a | 0.2015 | 0.7726 | 0.8975 | 0.0112 | 0.0143 | 0.0339 | 0.0198 | 1.56 |
| Se a | 0.7253 | 0.8775 | 0.8878 | 0.0098 | 0.0127 | 0.0185 | 0.0137 | 1.08 |
| Se a | 0.7917 | 0.5828 | 0.9141 | 0.0107 | 0.0124 | 0.0137 | 0.0123 | 0.97 |
| Se a | 0.0590 | 0.9058 | 0.5705 | 0.0121 | 0.0151 | 0.0286 | 0.0186 | 1.47 |
| Se a | 0.3325 | 0.5447 | 0.4008 | 0.0112 | 0.0122 | 0.0236 | 0.0157 | 1.24 |
| Se a | 0.0596 | 0.5791 | 0.5642 | 0.0116 | 0.0145 | 0.0351 | 0.0204 | 1.61 |
| Se a | 0.9481 | 0.7796 | 0.7094 | 0.0110 | 0.0117 | 0.0154 | 0.0127 | 1.00 |
| Se a | 0.3941 | 0.9872 | 0.7428 | 0.0105 | 0.0144 | 0.0295 | 0.0181 | 1.43 |
| Se a | 0.3851 | 0.5884 | 0.7295 | 0.0114 | 0.0143 | 0.0211 | 0.0156 | 1.23 |
| Se a | 0.5604 | 0.7362 | 0.5661 | 0.0122 | 0.0146 | 0.0377 | 0.0215 | 1.70 |
| Se a | 0.3738 | 0.8401 | 0.3975 | 0.0127 | 0.0140 | 0.0260 | 0.0176 | 1.39 |
| Se a | 0.8383 | 0.6865 | 0.4026 | 0.0122 | 0.0134 | 0.0230 | 0.0162 | 1.28 |
| Se a | 0.9628 | 0.7897 | 0.0673 | 0.0126 | 0.0143 | 0.0266 | 0.0178 | 1.41 |
| Se a | 0.4666 | 0.6158 | 0.0500 | 0.0133 | 0.0157 | 0.0324 | 0.0205 | 1.62 |
| Se a | 0.4786 | 0.9641 | 0.0543 | 0.0129 | 0.0146 | 0.0294 | 0.0190 | 1.50 |
| Se a | 0.6935 | 0.8175 | 0.2383 | 0.0118 | 0.0147 | 0.0279 | 0.0181 | 1.43 |
| Se a | 0.1385 | 0.6625 | 0.2268 | 0.0125 | 0.0138 | 0.0248 | 0.0170 | 1.34 |
| Se a | 0.1611 | 0.9721 | 0.2286 | 0.0114 | 0.0156 | 0.0243 | 0.0171 | 1.35 |
| Sn a | 0.5464 | 0.0343 | 0.4468 | 0.0122 | 0.0153 | 0.0171 | 0.0149 | 1.17 |
| Sn a | 0.9897 | 0.1380 | 0.1809 | 0.0116 | 0.0148 | 0.0172 | 0.0145 | 1.15 |
| Sn a | 0.0509 | 0.2216 | 0.4456 | 0.0131 | 0.0150 | 0.0176 | 0.0152 | 1.20 |
| Sn a | 0.4849 | 0.6384 | 0.1807 | 0.0120 | 0.0145 | 0.0168 | 0.0144 | 1.14 |
| Hg a | 0.0443 | 0.2932 | 0.7590 | 0.0146 | 0.0334 | 0.0422 | 0.0301 | 2.38 |
| Hg a | 0.8682 | 0.0750 | 0.8703 | 0.0148 | 0.0275 | 0.0396 | 0.0273 | 2.15 |
| Hg a | 0.5363 | 0.7925 | 0.7568 | 0.0145 | 0.0339 | 0.0438 | 0.0307 | 2.43 |
| Hg a | 0.3645 | 0.5757 | 0.8684 | 0.0143 | 0.0289 | 0.0445 | 0.0292 | 2.31 |

| T (K) | Mean U of Si | Mean U of Se | Mean U of Sn | Mean U of Hg |
| --- | --- | --- | --- | --- |
| 0 | 0.0025 | 0.0023 | 0.0017 | 0.0021 |
| 100 | 0.0052 | 0.0064 | 0.0052 | 0.0100 |
| 200 | 0.0089 | 0.0120 | 0.0099 | 0.0196 |
| 300 | 0.0129 | 0.0178 | 0.0148 | 0.0293 |
| 400 | 0.0169 | 0.0237 | 0.0196 | 0.0391 |
| 600 | 0.0251 | 0.0354 | 0.0293 | 0.0586 |
| 900 | 0.0375 | 0.0530 | 0.0440 | 0.0878 |

#### The strongest X-ray line, worked through

For 0 0 1, d = 19.3754 Å, so 2θ = 4.56° and sin θ/λ = 0.0258 per Å. Each element's sum is over its atoms in the calculated cell of 56, and holds their phases and thermal factors.

| Element | f (electrons) | Sum, real part | Imaginary part |
| --- | --- | --- | --- |
| Si | 13.84 | 0.337 | −0.887 |
| Se | 33.79 | 0.190 | −0.349 |
| Sn | 49.70 | −1.043 | 2.475 |
| Hg | 79.67 | 1.460 | −3.454 |

Adding f times each sum gives |F| = 191.7 electrons. The line's strength is |F|² times the number of equivalent reflections, 2, times the Lorentz and polarisation factor (1 + cos²2θ)/(sin²θ·cos θ) = 1262.4. Neutrons have the same form without the factor 1 + cos²2θ.

#### Lines

From 2θ = 3.1° to 70°, 348 distinct reflections reach 1% of the strongest for X-rays or for neutrons. These are the 150 strongest. Reflections that overlap are listed apart.

| h k l | d (Å) | 2θ (°) | Equivalents | X-ray F (electrons) | X-ray strength (strongest = 100) | Neutron F (fm) | Neutron strength (strongest = 100) |
| --- | --- | --- | --- | --- | --- | --- | --- |
| 0 0 1 | 19.3754 | 4.56 | 2 | 191.7 | 100.0 | 38.0 | 63.4 |
| 0 0 2 | 9.6877 | 9.12 | 2 | 160.9 | 17.5 | 18.2 | 3.7 |
| 0 0 3 | 6.4585 | 13.70 | 2 | 211.3 | 13.2 | 20.3 | 2.0 |
| 0 2 −1 | 5.9252 | 14.94 | 2 | 174.5 | 7.6 | 32.1 | 4.3 |
| 0 2 0 | 5.8734 | 15.07 | 2 | 176.5 | 7.6 | 24.2 | 2.4 |
| 1 −1 0 | 5.8630 | 15.10 | 2 | 267.0 | 17.3 | 22.8 | 2.1 |
| −1 1 1 | 5.5920 | 15.84 | 2 | 213.2 | 10.0 | 28.9 | 3.1 |
| 0 2 −2 | 5.4794 | 16.16 | 2 | 205.7 | 9.0 | 46.1 | 7.6 |
| 1 1 −2 | 5.3263 | 16.63 | 2 | 127.4 | 3.2 | 40.9 | 5.6 |
| 1 1 1 | 5.2639 | 16.83 | 2 | 151.0 | 4.4 | 22.6 | 1.7 |
| 1 −1 2 | 5.0445 | 17.57 | 2 | 371.0 | 24.6 | 78.1 | 18.4 |
| 0 0 4 | 4.8438 | 18.30 | 2 | 201.2 | 6.6 | 39.6 | 4.4 |
| 1 1 −3 | 4.6817 | 18.94 | 2 | 162.0 | 4.0 | 30.4 | 2.4 |
| 0 2 2 | 4.6635 | 19.01 | 2 | 161.3 | 3.9 | 25.4 | 1.7 |
| 1 −1 3 | 4.3689 | 20.31 | 2 | 195.1 | 5.0 | 40.0 | 3.6 |
| −1 1 3 | 4.3138 | 20.57 | 2 | 344.6 | 15.3 | 57.6 | 7.4 |
| 0 2 −4 | 4.1192 | 21.56 | 2 | 229.4 | 6.2 | 14.2 | 0.4 |
| 1 1 −4 | 4.0381 | 21.99 | 2 | 360.9 | 14.6 | 68.0 | 9.0 |
| 0 2 3 | 4.0011 | 22.20 | 2 | 205.1 | 4.6 | 13.5 | 0.3 |
| 1 1 3 | 3.9750 | 22.35 | 2 | 334.4 | 12.1 | 51.6 | 5.0 |
| 1 1 −5 | 3.4846 | 25.54 | 2 | 264.0 | 5.7 | 52.5 | 4.0 |
| 1 1 4 | 3.4324 | 25.94 | 2 | 204.8 | 3.3 | 36.3 | 1.9 |
| 1 −3 1 | 3.4310 | 25.95 | 2 | 262.6 | 5.5 | 53.1 | 4.0 |
| 1 −3 0 | 3.4164 | 26.06 | 2 | 359.4 | 10.2 | 81.2 | 9.3 |
| 1 3 −1 | 3.4021 | 26.17 | 2 | 570.5 | 25.4 | 127.1 | 22.5 |
| 1 3 −2 | 3.3657 | 26.46 | 2 | 233.6 | 4.2 | 67.6 | 6.2 |
| 1 −3 2 | 3.3418 | 26.65 | 2 | 586.8 | 25.8 | 159.7 | 34.3 |
| 1 3 0 | 3.3361 | 26.70 | 2 | 275.1 | 5.7 | 71.1 | 6.8 |
| 2 0 0 | 3.3304 | 26.75 | 2 | 419.8 | 13.1 | 92.7 | 11.5 |
| −1 3 1 | 3.3017 | 26.98 | 2 | 196.0 | 2.8 | 57.8 | 4.4 |
| 2 0 −2 | 3.2381 | 27.52 | 2 | 535.9 | 20.1 | 150.1 | 28.5 |
| 2 0 1 | 3.2353 | 27.55 | 2 | 345.8 | 8.4 | 83.9 | 8.9 |
| 0 0 6 | 3.2292 | 27.60 | 2 | 1045.6 | 76.1 | 281.9 | 100.0 |
| 1 3 1 | 3.1843 | 28.00 | 2 | 535.1 | 19.3 | 158.3 | 30.7 |
| 1 −3 3 | 3.1706 | 28.12 | 2 | 480.1 | 15.4 | 143.3 | 24.9 |
| −1 3 2 | 3.1141 | 28.64 | 2 | 165.6 | 1.8 | 53.9 | 3.4 |
| 0 2 −6 | 3.0733 | 29.03 | 2 | 240.5 | 3.6 | 41.8 | 2.0 |
| 2 0 −3 | 3.0719 | 29.04 | 2 | 664.7 | 27.6 | 178.3 | 36.3 |
| 2 0 2 | 3.0678 | 29.08 | 2 | 402.1 | 10.1 | 95.3 | 10.4 |
| 1 1 −6 | 3.0329 | 29.43 | 2 | 351.6 | 7.5 | 71.2 | 5.6 |
| 0 2 5 | 2.9958 | 29.80 | 2 | 261.0 | 4.0 | 54.1 | 3.2 |
| 1 1 5 | 2.9908 | 29.85 | 2 | 253.8 | 3.8 | 40.0 | 1.7 |
| 0 4 −1 | 2.9843 | 29.92 | 2 | 543.8 | 17.3 | 111.6 | 13.5 |
| 1 3 2 | 2.9784 | 29.98 | 2 | 562.9 | 18.5 | 133.7 | 19.2 |
| 0 4 −2 | 2.9626 | 30.14 | 2 | 283.3 | 4.6 | 72.1 | 5.5 |
| 1 −3 4 | 2.9523 | 30.25 | 2 | 361.9 | 7.5 | 74.0 | 5.8 |
| 0 4 0 | 2.9367 | 30.41 | 2 | 356.1 | 7.2 | 76.5 | 6.1 |
| 2 −2 0 | 2.9315 | 30.47 | 2 | 419.2 | 9.9 | 83.4 | 7.3 |
| 2 2 −1 | 2.9025 | 30.78 | 2 | 473.1 | 12.3 | 93.6 | 9.0 |
| −2 2 1 | 2.8931 | 30.88 | 2 | 376.2 | 7.7 | 76.2 | 5.9 |
| −1 3 3 | 2.8888 | 30.93 | 2 | 208.2 | 2.4 | 91.3 | 8.5 |
| 2 2 −2 | 2.8771 | 31.06 | 2 | 341.1 | 6.3 | 70.6 | 5.0 |
| 0 4 −3 | 2.8758 | 31.07 | 2 | 355.7 | 6.8 | 72.8 | 5.3 |
| 2 0 −4 | 2.8642 | 31.20 | 2 | 315.1 | 5.3 | 68.1 | 4.6 |
| 2 0 3 | 2.8596 | 31.25 | 2 | 430.1 | 9.9 | 132.8 | 17.6 |
| 1 3 −5 | 2.8185 | 31.72 | 2 | 525.9 | 14.3 | 149.9 | 21.7 |
| −2 2 2 | 2.7960 | 31.98 | 2 | 333.4 | 5.6 | 84.3 | 6.8 |
| 2 2 1 | 2.7684 | 32.31 | 2 | 262.2 | 3.4 | 65.7 | 4.0 |
| 0 0 7 | 2.7679 | 32.32 | 2 | 432.6 | 9.3 | 90.2 | 7.6 |
| 0 2 −7 | 2.6984 | 33.17 | 2 | 258.4 | 3.1 | 50.8 | 2.3 |
| 1 1 −7 | 2.6688 | 33.55 | 2 | 300.7 | 4.1 | 55.1 | 2.6 |
| −2 2 3 | 2.6567 | 33.71 | 2 | 332.7 | 5.0 | 73.6 | 4.7 |
| −1 3 4 | 2.6550 | 33.73 | 2 | 489.9 | 10.9 | 132.7 | 15.2 |
| 2 0 −5 | 2.6430 | 33.89 | 2 | 316.6 | 4.5 | 75.7 | 4.9 |
| 2 0 4 | 2.6384 | 33.95 | 2 | 446.5 | 8.9 | 115.3 | 11.3 |
| 1 1 6 | 2.6349 | 34.00 | 2 | 399.9 | 7.1 | 92.7 | 7.3 |
| 1 −1 7 | 2.5154 | 35.66 | 2 | 346.5 | 4.8 | 69.7 | 3.8 |
| 1 −3 6 | 2.4905 | 36.03 | 2 | 404.6 | 6.4 | 87.7 | 5.9 |
| 2 0 −6 | 2.4272 | 37.01 | 2 | 313.9 | 3.6 | 64.7 | 3.1 |
| 1 3 −7 | 2.3730 | 37.88 | 2 | 251.4 | 2.2 | 77.5 | 4.2 |
| 1 3 5 | 2.3125 | 38.92 | 2 | 243.2 | 2.0 | 74.0 | 3.6 |
| 1 −3 7 | 2.2795 | 39.50 | 2 | 338.4 | 3.7 | 70.4 | 3.2 |
| 1 −1 8 | 2.2486 | 40.07 | 2 | 244.9 | 1.9 | 69.4 | 3.0 |
| 1 −5 0 | 2.2347 | 40.33 | 2 | 360.7 | 4.0 | 77.5 | 3.7 |
| 2 0 −7 | 2.2269 | 40.47 | 2 | 361.6 | 4.0 | 74.0 | 3.4 |
| 2 −4 2 | 2.2142 | 40.72 | 2 | 268.6 | 2.2 | 85.2 | 4.4 |
| −1 5 1 | 2.1850 | 41.29 | 2 | 253.5 | 1.9 | 75.6 | 3.4 |
| 1 3 −8 | 2.1748 | 41.49 | 2 | 388.0 | 4.3 | 96.2 | 5.5 |
| 2 4 0 | 2.1735 | 41.51 | 2 | 320.3 | 2.9 | 88.6 | 4.6 |
| 2 −4 3 | 2.1634 | 41.72 | 2 | 337.7 | 3.2 | 76.7 | 3.4 |
| 2 2 5 | 2.1420 | 42.15 | 2 | 371.9 | 3.8 | 100.7 | 5.8 |
| 1 3 6 | 2.1204 | 42.60 | 2 | 512.8 | 7.1 | 119.8 | 8.1 |
| 1 −3 8 | 2.0896 | 43.26 | 2 | 563.0 | 8.3 | 169.0 | 15.7 |
| 0 4 −8 | 2.0596 | 43.93 | 2 | 331.6 | 2.8 | 83.1 | 3.7 |
| 1 5 2 | 2.0567 | 43.99 | 2 | 384.9 | 3.7 | 89.8 | 4.3 |
| 2 0 −8 | 2.0460 | 44.23 | 2 | 517.2 | 6.6 | 164.0 | 14.2 |
| −1 3 7 | 2.0415 | 44.34 | 2 | 265.7 | 1.7 | 78.1 | 3.2 |
| 1 −1 9 | 2.0293 | 44.62 | 2 | 345.2 | 2.9 | 76.4 | 3.0 |
| 0 4 6 | 2.0005 | 45.29 | 2 | 436.2 | 4.5 | 101.8 | 5.3 |
| −2 2 7 | 1.9999 | 45.31 | 2 | 340.5 | 2.7 | 88.2 | 4.0 |
| 0 6 −2 | 1.9899 | 45.55 | 2 | 632.3 | 9.3 | 189.6 | 18.1 |
| 2 2 6 | 1.9875 | 45.61 | 2 | 361.2 | 3.0 | 86.2 | 3.7 |
| 0 6 −1 | 1.9840 | 45.69 | 2 | 723.8 | 12.1 | 215.7 | 23.3 |
| 0 6 −3 | 1.9751 | 45.91 | 2 | 283.9 | 1.8 | 94.7 | 4.5 |
| 0 6 0 | 1.9578 | 46.34 | 2 | 284.2 | 1.8 | 84.5 | 3.5 |
| 3 −3 0 | 1.9543 | 46.43 | 2 | 973.6 | 21.1 | 295.2 | 42.4 |
| 1 3 7 | 1.9494 | 46.55 | 2 | 503.1 | 5.6 | 176.8 | 15.1 |
| 3 −3 1 | 1.9470 | 46.61 | 2 | 329.5 | 2.4 | 86.1 | 3.6 |
| 0 6 −4 | 1.9408 | 46.77 | 2 | 283.0 | 1.8 | 80.3 | 3.1 |
| 3 3 −2 | 1.9341 | 46.94 | 2 | 470.7 | 4.8 | 142.1 | 9.6 |
| 3 3 −1 | 1.9311 | 47.02 | 2 | 850.3 | 15.6 | 257.0 | 31.5 |
| 1 −3 9 | 1.9213 | 47.27 | 2 | 610.4 | 8.0 | 190.1 | 17.1 |
| 2 0 −9 | 1.8850 | 48.24 | 2 | 609.5 | 7.6 | 184.0 | 15.4 |
| 2 0 8 | 1.8818 | 48.33 | 2 | 320.1 | 2.1 | 100.5 | 4.6 |
| 1 5 4 | 1.8668 | 48.74 | 2 | 361.6 | 2.6 | 94.1 | 4.0 |
| 0 6 2 | 1.8552 | 49.07 | 2 | 408.2 | 3.3 | 90.1 | 3.6 |
| 3 3 −5 | 1.8357 | 49.62 | 2 | 338.4 | 2.2 | 84.6 | 3.1 |
| −1 1 10 | 1.8327 | 49.71 | 2 | 417.7 | 3.3 | 107.7 | 5.0 |
| 3 3 2 | 1.8177 | 50.15 | 2 | 409.6 | 3.1 | 98.3 | 4.1 |
| 1 3 8 | 1.7983 | 50.73 | 2 | 458.0 | 3.8 | 122.8 | 6.3 |
| 0 6 −7 | 1.7544 | 52.09 | 2 | 667.0 | 7.6 | 193.4 | 15.0 |
| 2 0 −10 | 1.7425 | 52.47 | 2 | 273.5 | 1.3 | 92.4 | 3.4 |
| 2 0 9 | 1.7397 | 52.56 | 2 | 518.2 | 4.5 | 181.5 | 13.0 |
| −1 3 9 | 1.7356 | 52.70 | 2 | 517.1 | 4.5 | 175.6 | 12.2 |
| 2 −6 1 | 1.7186 | 53.26 | 2 | 432.3 | 3.0 | 117.3 | 5.3 |
| 0 6 4 | 1.7111 | 53.51 | 2 | 572.9 | 5.3 | 170.6 | 11.2 |
| 2 −6 0 | 1.7082 | 53.61 | 2 | 326.5 | 1.7 | 89.7 | 3.1 |
| 3 3 −7 | 1.7074 | 53.64 | 2 | 676.1 | 7.3 | 206.6 | 16.3 |
| 1 3 −11 | 1.7027 | 53.80 | 2 | 741.3 | 8.8 | 222.1 | 18.8 |
| 2 6 −2 | 1.7010 | 53.85 | 2 | 432.1 | 3.0 | 113.1 | 4.9 |
| 2 6 −3 | 1.6983 | 53.94 | 2 | 401.2 | 2.5 | 121.4 | 5.6 |
| −2 6 1 | 1.6851 | 54.40 | 2 | 449.2 | 3.1 | 148.6 | 8.3 |
| 3 3 4 | 1.6848 | 54.41 | 2 | 434.4 | 2.9 | 135.6 | 6.9 |
| 2 6 −4 | 1.6828 | 54.48 | 2 | 332.3 | 1.7 | 128.9 | 6.2 |
| 3 −3 6 | 1.6815 | 54.53 | 2 | 652.6 | 6.6 | 215.6 | 17.3 |
| 4 0 −1 | 1.6717 | 54.88 | 2 | 321.6 | 1.6 | 100.3 | 3.7 |
| 1 3 9 | 1.6652 | 55.11 | 2 | 401.6 | 2.4 | 107.6 | 4.2 |
| −3 3 6 | 1.6626 | 55.20 | 2 | 519.0 | 4.0 | 184.4 | 12.4 |
| −2 6 2 | 1.6508 | 55.63 | 2 | 339.3 | 1.7 | 91.5 | 3.0 |
| 4 0 1 | 1.6468 | 55.78 | 2 | 395.7 | 2.3 | 132.8 | 6.3 |
| 0 6 5 | 1.6330 | 56.29 | 2 | 204.6 | 0.6 | 103.9 | 3.8 |
| 2 −6 5 | 1.6322 | 56.32 | 2 | 304.4 | 1.3 | 113.9 | 4.6 |
| 4 0 2 | 1.6176 | 56.87 | 2 | 375.6 | 2.0 | 114.7 | 4.6 |
| 0 0 12 | 1.6146 | 56.99 | 2 | 303.8 | 1.3 | 121.3 | 5.1 |
| 2 0 10 | 1.6143 | 57.00 | 2 | 442.5 | 2.7 | 123.9 | 5.3 |
| 3 3 5 | 1.6115 | 57.11 | 2 | 380.4 | 2.0 | 150.2 | 7.8 |
| −1 3 10 | 1.6096 | 57.18 | 2 | 467.7 | 3.0 | 137.7 | 6.6 |
| 2 6 2 | 1.5921 | 57.87 | 2 | 267.5 | 1.0 | 102.4 | 3.6 |
| 4 2 0 | 1.5908 | 57.92 | 2 | 299.1 | 1.2 | 97.7 | 3.2 |
| 4 −2 2 | 1.5826 | 58.25 | 2 | 392.5 | 2.0 | 113.2 | 4.3 |
| 4 0 −5 | 1.5811 | 58.31 | 2 | 275.2 | 1.0 | 98.8 | 3.3 |
| 3 3 −9 | 1.5606 | 59.16 | 2 | 311.2 | 1.2 | 99.8 | 3.3 |
| −1 5 8 | 1.5372 | 60.15 | 2 | 325.6 | 1.3 | 104.8 | 3.5 |
| −4 2 5 | 1.5088 | 61.40 | 2 | 376.3 | 1.7 | 100.8 | 3.2 |
| 1 −5 11 | 1.4901 | 62.26 | 2 | 315.5 | 1.1 | 100.6 | 3.1 |
| 2 6 −9 | 1.4662 | 63.38 | 2 | 413.9 | 1.9 | 125.5 | 4.7 |
| −2 6 6 | 1.4444 | 64.46 | 2 | 391.1 | 1.6 | 115.6 | 3.9 |
| 2 6 −10 | 1.4092 | 66.27 | 2 | 432.6 | 1.9 | 166.4 | 7.7 |
| −2 6 7 | 1.3858 | 67.54 | 2 | 447.3 | 1.9 | 165.0 | 7.4 |
| 4 0 7 | 1.3746 | 68.16 | 2 | 476.3 | 2.1 | 162.7 | 7.1 |

### Limits

As a test, six supercells were drawn from the harmonic phonons' own distribution of displacements, with zero-point motion. This is the rms force that the harmonic constants miss in them, as a share of the whole, at the first of 100, 300 and 600 K where it passes 40%. The test's supercell is smaller than the phonons', and has harmonic constants of its own. A large share need not shift an element's mean frequency much.

| T (K) | All atoms of ordering F2-1 | Si | Se | Sn | Hg |
| --- | --- | --- | --- | --- | --- |
| 300 | 25% | 23% | 25% | 23% | 45% |

| T (K) | All atoms of ordering F2-5 | Si | Se | Sn | Hg |
| --- | --- | --- | --- | --- | --- |
| 600 | 34% | 29% | 34% | 31% | 62% |

Texture, absorption, anomalous scattering and diffuse scattering are left out. No thermal expansion could be calculated for ordering F2-5, so its cell is the static one, and a warm sample's lines would shift. Each ordering is periodic, so lines that come only from its order would be weaker, broader or absent in a disordered sample. Neutrons are strongly absorbed by natural Hg, and that absorption is left out. With the force constants interpolated between the supercell's own wave vectors, ordering F2-1 has imaginary modes down to 0.47i THz, which are left out of any sum that meets them. At q = (5/37, 2/37, 10/37) in the conventional cell's reciprocal axes, interpolation gives 0.47i THz, and a supercell that holds that wave vector gives 0.38 THz. So that mode is an artefact of the interpolation. False softness tends to overstate the atoms' thermal motion, and makes other values that hang on the lowest modes less sure. With the force constants interpolated between the supercell's own wave vectors, ordering F2-5 has imaginary modes down to 0.41i THz, which are left out of any sum that meets them. At q = (−1/19, −2/19, −2/19) in the conventional cell's reciprocal axes, interpolation gives 0.41i THz, and a supercell that holds that wave vector gives 0.24 THz. So that mode is an artefact of the interpolation. False softness tends to overstate the atoms' thermal motion, and makes other values that hang on the lowest modes less sure. For Hg in ordering F2-1 45% of the rms force isn't harmonic at 300 K, so that element's motion is rough from there. For Hg in ordering F2-5 62% of the rms force isn't harmonic at 600 K, so that element's motion is rough from there. No separate long-range electric term is added to the phonons, so the splitting of longitudinal from transverse optical modes is missing at Γ and rough near it.

## Local structure and the atoms' vibrations of polymorph F2

The phonons here are calculated in the learned interatomic potential that was used for the structure search.

Total scattering and X-ray absorption fine structure see distances between atoms, blurred by vibration. Neighbours tend to move together, so the blur is less than their separate motions would give. For two atoms joined by the unit vector d, the mean square relative displacement is σ² = d·U₁·d + d·U₂·d − 2⟨(d·u₁)(d·u₂)⟩, where U is an atom's own mean square displacement and the last term is summed over all the phonons with their phases.

Polymorph F2 is an ensemble of orderings. This covers ordering F2-1 (P1, 28 atoms) and ordering F2-5 (P1, 56 atoms), which stand for 92% and 8% of its weight at 300 K, each for itself and for any uncalculated orderings that are assigned to it.

### Ordering F2-1

The phonons are the learned potential's, from a supercell of 1736 atoms and a mesh of 12×12×4 wave vectors. Distances are those of its static structure, with no thermal expansion.

#### Near contacts

Each row is a set of contacts that symmetry makes equal, in the first shell of its two elements. Two elements are listed if their shortest distance is within 1.25 times the larger of their nearest-neighbour distances. A shell ends at the widest gap in their distances that begins within 1.35 times the shortest. σ² is in Å². The last column is the share of the two atoms' separate motion at 300 K that their moving together removes.

| Pair | Length (Å) | In the primitive cell | σ² at 20 K | σ² at 100 K | σ² at 200 K | σ² at 300 K | σ² at 450 K | σ² at 600 K | Correlation |
| --- | --- | --- | --- | --- | --- | --- | --- | --- | --- |
| Si–Se | 2.209 | 1 | 0.0018 | 0.0019 | 0.0021 | 0.0025 | 0.0033 | 0.0042 | 90% |
| Si–Se | 2.214 | 1 | 0.0019 | 0.0019 | 0.0021 | 0.0025 | 0.0033 | 0.0042 | 90% |
| Si–Se | 2.257 | 1 | 0.0019 | 0.0020 | 0.0023 | 0.0027 | 0.0036 | 0.0045 | 91% |
| Si–Se | 2.261 | 1 | 0.0020 | 0.0020 | 0.0023 | 0.0028 | 0.0037 | 0.0046 | 90% |
| Si–Se | 2.262 | 1 | 0.0020 | 0.0020 | 0.0023 | 0.0028 | 0.0038 | 0.0048 | 91% |
| Si–Se | 2.266 | 1 | 0.0020 | 0.0021 | 0.0024 | 0.0029 | 0.0039 | 0.0050 | 88% |
| Si–Se | 2.267 | 1 | 0.0020 | 0.0020 | 0.0023 | 0.0028 | 0.0038 | 0.0048 | 90% |
| Si–Se | 2.271 | 1 | 0.0020 | 0.0021 | 0.0025 | 0.0031 | 0.0041 | 0.0052 | 86% |
| Si–Se | 2.276 | 1 | 0.0020 | 0.0021 | 0.0024 | 0.0029 | 0.0039 | 0.0049 | 90% |
| Si–Se | 2.278 | 1 | 0.0020 | 0.0021 | 0.0024 | 0.0030 | 0.0039 | 0.0050 | 89% |
| Si–Se | 2.278 | 1 | 0.0020 | 0.0021 | 0.0024 | 0.0030 | 0.0039 | 0.0050 | 89% |
| Si–Se | 2.280 | 1 | 0.0021 | 0.0021 | 0.0024 | 0.0030 | 0.0039 | 0.0050 | 88% |
| Si–Se | 2.281 | 1 | 0.0021 | 0.0021 | 0.0025 | 0.0030 | 0.0040 | 0.0051 | 88% |
| Si–Se | 2.284 | 1 | 0.0021 | 0.0021 | 0.0025 | 0.0030 | 0.0040 | 0.0051 | 88% |
| Si–Se | 2.285 | 1 | 0.0021 | 0.0021 | 0.0025 | 0.0030 | 0.0041 | 0.0052 | 89% |
| Si–Se | 2.287 | 1 | 0.0021 | 0.0021 | 0.0025 | 0.0031 | 0.0041 | 0.0052 | 90% |
| Si–Se | 2.288 | 1 | 0.0021 | 0.0022 | 0.0025 | 0.0031 | 0.0041 | 0.0052 | 87% |
| Si–Se | 2.288 | 1 | 0.0021 | 0.0021 | 0.0025 | 0.0030 | 0.0041 | 0.0052 | 89% |
| Si–Se | 2.289 | 1 | 0.0021 | 0.0021 | 0.0025 | 0.0030 | 0.0041 | 0.0052 | 89% |
| Si–Se | 2.299 | 1 | 0.0021 | 0.0022 | 0.0025 | 0.0031 | 0.0042 | 0.0053 | 89% |
| Si–Se | 2.315 | 1 | 0.0022 | 0.0023 | 0.0027 | 0.0034 | 0.0046 | 0.0058 | 85% |
| Si–Se | 2.316 | 1 | 0.0022 | 0.0023 | 0.0027 | 0.0034 | 0.0045 | 0.0058 | 88% |
| Si–Se | 2.321 | 1 | 0.0022 | 0.0023 | 0.0027 | 0.0034 | 0.0046 | 0.0059 | 88% |
| Si–Se | 2.329 | 1 | 0.0022 | 0.0023 | 0.0028 | 0.0035 | 0.0047 | 0.0060 | 85% |
| Sn–Se | 2.518 | 1 | 0.0015 | 0.0016 | 0.0022 | 0.0030 | 0.0043 | 0.0057 | 91% |
| Sn–Se | 2.520 | 1 | 0.0015 | 0.0016 | 0.0023 | 0.0030 | 0.0043 | 0.0057 | 91% |
| Sn–Se | 2.544 | 1 | 0.0016 | 0.0017 | 0.0024 | 0.0033 | 0.0047 | 0.0061 | 89% |
| Sn–Se | 2.545 | 1 | 0.0016 | 0.0017 | 0.0024 | 0.0032 | 0.0046 | 0.0061 | 88% |
| Sn–Se | 2.545 | 1 | 0.0016 | 0.0017 | 0.0024 | 0.0033 | 0.0047 | 0.0061 | 87% |
| Sn–Se | 2.547 | 1 | 0.0016 | 0.0017 | 0.0024 | 0.0033 | 0.0047 | 0.0061 | 89% |
| Sn–Se | 2.552 | 1 | 0.0016 | 0.0018 | 0.0025 | 0.0034 | 0.0049 | 0.0064 | 89% |
| Sn–Se | 2.556 | 1 | 0.0016 | 0.0018 | 0.0025 | 0.0034 | 0.0049 | 0.0064 | 89% |
| Hg–Se | 2.552 | 1 | 0.0016 | 0.0021 | 0.0034 | 0.0048 | 0.0069 | 0.0092 | 87% |
| Hg–Se | 2.554 | 1 | 0.0017 | 0.0022 | 0.0036 | 0.0050 | 0.0074 | 0.0097 | 85% |
| Hg–Se | 2.563 | 1 | 0.0017 | 0.0022 | 0.0035 | 0.0050 | 0.0073 | 0.0097 | 86% |
| Hg–Se | 2.592 | 1 | 0.0018 | 0.0025 | 0.0041 | 0.0059 | 0.0086 | 0.0114 | 80% |
| Hg–Se | 2.761 | 1 | 0.0029 | 0.0055 | 0.0100 | 0.0147 | 0.0218 | 0.0290 | 75% |
| Hg–Se | 2.776 | 1 | 0.0029 | 0.0057 | 0.0105 | 0.0154 | 0.0229 | 0.0305 | 70% |
| Hg–Se | 2.896 | 1 | 0.0042 | 0.0113 | 0.0216 | 0.0321 | 0.0479 | 0.0638 | 40% |
| Hg–Se | 2.981 | 1 | 0.0049 | 0.0144 | 0.0278 | 0.0414 | 0.0619 | 0.0824 | 31% |

Where a shell is narrow, a measurement sees its thermal σ² and the static variance of its lengths added together. By kind, and split at any gap of over 0.2 Å, these are:

| Pair | Contacts in the primitive cell | Mean length (Å) | Static variance (Å²) | Thermal σ² at 20 K (Å²) | At 300 K | Range of lengths (Å) | Range of σ² at 300 K |
| --- | --- | --- | --- | --- | --- | --- | --- |
| Si–Se | 24 | 2.279 | 0.0008 | 0.0021 | 0.0030 | 2.209 to 2.329 | 0.0025 to 0.0035 |
| Sn–Se | 8 | 2.541 | 0.0002 | 0.0016 | 0.0032 | 2.518 to 2.556 | 0.0030 to 0.0034 |
| Hg–Se | 8 | 2.709 | 0.0250 | 0.0027 | 0.0155 | 2.552 to 2.981 | 0.0048 to 0.0414 |

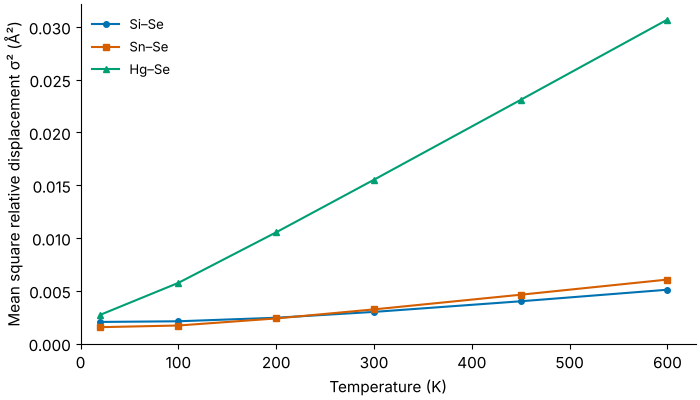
The mean σ² of each kind of near contact in ordering F2-1. A stiff bond has a small value that rises slowly.

#### Pair distribution

Every pair within 13.5 Å adds a Gaussian of variance σ² at its distance. With ρᵢⱼ(r) the pairs of two elements per Å and per atom, each counted from both of its atoms, ρ the atoms per Å³ and w an element's weight, G(r) = Σ wᵢ·wⱼ·ρᵢⱼ(r)/(⟨w⟩²·r) − 4πr·ρ. Here ρ = 1/26.442. For X-rays w is taken as the atomic number, and for neutrons it is the natural element's scattering length in pymatgen's table. At 300 K, in 1/Å²:

| r (Å) | X-rays | neutrons |
| --- | --- | --- |
| 1.20 | −0.57 | −0.57 |
| 1.30 | −0.62 | −0.62 |
| 1.40 | −0.67 | −0.67 |
| 1.50 | −0.71 | −0.71 |
| 1.60 | −0.76 | −0.76 |
| 1.70 | −0.81 | −0.81 |
| 1.80 | −0.86 | −0.86 |
| 1.90 | −0.90 | −0.90 |
| 2.00 | −0.95 | −0.95 |
| 2.10 | −0.97 | −0.95 |
| 2.20 | −0.15 | 0.30 |
| 2.30 | 0.79 | 1.71 |
| 2.40 | −0.62 | −0.56 |
| 2.50 | 1.66 | 0.78 |
| 2.60 | 1.52 | 0.74 |
| 2.70 | −0.51 | −0.68 |
| 2.80 | −0.75 | −0.86 |
| 2.90 | −0.91 | −0.98 |
| 3.00 | −1.09 | −1.12 |
| 3.10 | −1.22 | −1.25 |
| 3.20 | −1.21 | −1.23 |
| 3.30 | −1.03 | −1.01 |
| 3.40 | −0.59 | −0.50 |
| 3.50 | 0.16 | 0.36 |
| 3.60 | 0.86 | 1.12 |
| 3.70 | 1.61 | 1.91 |
| 3.80 | 2.26 | 2.54 |
| 3.90 | 2.16 | 2.37 |
| 4.00 | 1.44 | 1.53 |
| 4.10 | 0.89 | 0.91 |
| 4.20 | 0.58 | 0.54 |
| 4.30 | 0.45 | 0.37 |
| 4.40 | 0.52 | 0.45 |
| 4.50 | 0.50 | 0.47 |
| 4.60 | 0.17 | 0.20 |
| 4.70 | −0.32 | −0.26 |
| 4.80 | −0.75 | −0.71 |
| 4.90 | −1.04 | −1.05 |
| 5.00 | −1.18 | −1.20 |
| 5.10 | −1.21 | −1.24 |
| 5.20 | −1.15 | −1.16 |
| 5.30 | −1.03 | −1.01 |
| 5.40 | −0.90 | −0.84 |
| 5.50 | −0.80 | −0.70 |
| 5.60 | −0.64 | −0.58 |
| 5.70 | −0.31 | −0.40 |
| 5.80 | 0.13 | −0.12 |
| 5.90 | 0.36 | 0.04 |
| 6.00 | 0.20 | −0.06 |
| 6.10 | −0.13 | −0.30 |
| 6.20 | −0.37 | −0.49 |
| 6.30 | −0.34 | −0.41 |
| 6.40 | 0.13 | 0.09 |
| 6.50 | 1.10 | 1.09 |
| 6.60 | 2.16 | 2.17 |
| 6.70 | 2.46 | 2.51 |
| 6.80 | 1.83 | 1.93 |
| 6.90 | 0.97 | 1.14 |
| 7.00 | 0.44 | 0.62 |
| 7.10 | 0.19 | 0.32 |
| 7.20 | −0.07 | 0.00 |
| 7.30 | −0.45 | −0.41 |
| 7.40 | −0.81 | −0.76 |
| 7.50 | −0.94 | −0.87 |
| 7.60 | −0.78 | −0.68 |
| 7.70 | −0.50 | −0.37 |
| 7.80 | −0.27 | −0.14 |
| 7.90 | −0.14 | −0.03 |
| 8.00 | −0.06 | 0.00 |

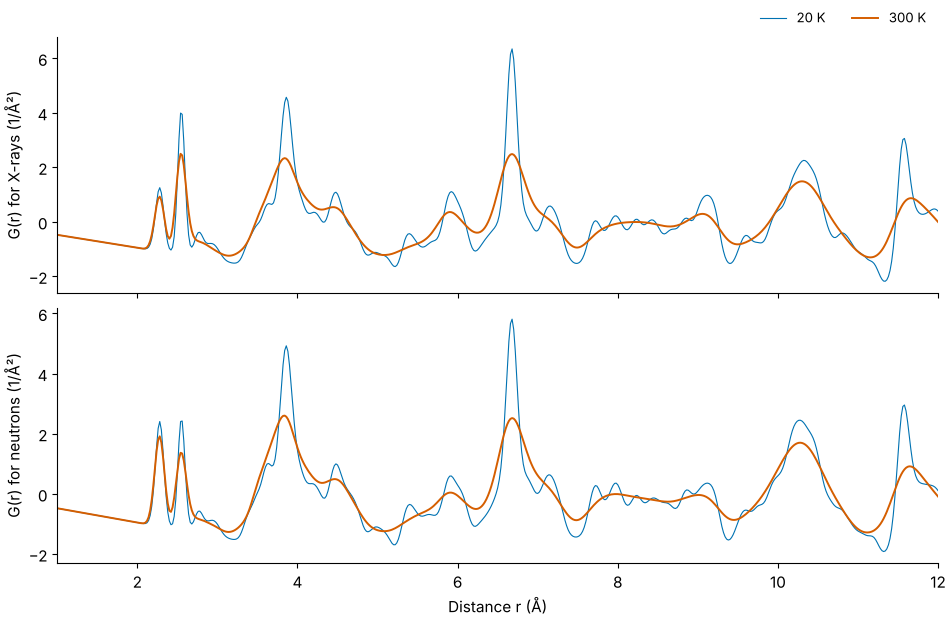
The reduced pair distribution function of ordering F2-1 at 20 and 300 K, weighted for X-rays and for neutrons. The peaks' widths come from harmonic vibration alone, with no instrument's blur.

#### Kinetic energies and isotopes

An atom's kinetic energy K is half of its share of every mode's energy, and its mean force constant is its mass times its mean square angular frequency. K exceeds the classical 3kT/2 by an amount that, when hot, goes as the force constant over the mass, so among one element's sites the stiffest draws the heavy isotopes most. Modes too soft to count elsewhere are given their classical energy here. For a nominal isotope one unit heavier than the element's mean mass m, whether or not it has one, ln β = (K/kT − 3/2)/(m + 1), to first order in the mass. For the first site below at 300 K that is (49.576/25.852 − 1.5)/(28.09 + 1) = 14.36×10⁻³. Between two phases at equilibrium the difference of their 1000 ln β is the vibrational part of the fractionation, per thousand. In the heaviest elements the nucleus's size matters more.

| Element | Atoms | Nearest neighbour (Å) | K at 20 K (meV) | K at 300 K | K at 600 K | Force constant (N/m) | 1000 ln β at 300 K | At 600 K |
| --- | --- | --- | --- | --- | --- | --- | --- | --- |
| Si | 1 | 2.214 | 34.577 | 49.576 | 83.236 | 258 | 14.36 | 3.78 |
| Si | 1 | 2.257 | 34.873 | 49.780 | 83.346 | 263 | 14.63 | 3.85 |
| Si | 1 | 2.209 | 34.934 | 49.805 | 83.365 | 264 | 14.67 | 3.86 |
| Si | 1 | 2.267 | 34.732 | 49.619 | 83.252 | 258 | 14.42 | 3.79 |
| Si | 1 | 2.261 | 34.854 | 49.739 | 83.322 | 261 | 14.58 | 3.83 |
| Si | 1 | 2.262 | 34.758 | 49.634 | 83.260 | 259 | 14.44 | 3.79 |
| Se | 1 | 2.214 | 13.136 | 40.894 | 78.643 | 137 | 1.02 | 0.26 |
| Se | 1 | 2.271 | 14.184 | 40.887 | 78.632 | 136 | 1.02 | 0.26 |
| Se | 1 | 2.299 | 14.653 | 41.180 | 78.788 | 156 | 1.16 | 0.30 |
| Se | 1 | 2.257 | 13.349 | 41.067 | 78.736 | 149 | 1.11 | 0.29 |
| Se | 1 | 2.285 | 13.073 | 40.798 | 78.588 | 130 | 0.98 | 0.25 |
| Se | 1 | 2.267 | 13.308 | 41.075 | 78.740 | 150 | 1.11 | 0.29 |
| Se | 1 | 2.289 | 14.468 | 41.185 | 78.792 | 156 | 1.16 | 0.30 |
| Se | 1 | 2.209 | 13.221 | 40.910 | 78.652 | 139 | 1.03 | 0.27 |
| Se | 1 | 2.266 | 14.572 | 41.044 | 78.713 | 146 | 1.10 | 0.28 |
| Se | 1 | 2.278 | 13.078 | 40.869 | 78.626 | 135 | 1.01 | 0.26 |
| Se | 1 | 2.288 | 12.994 | 40.757 | 78.567 | 127 | 0.96 | 0.24 |
| Se | 1 | 2.276 | 13.119 | 40.840 | 78.610 | 133 | 1.00 | 0.26 |
| Se | 1 | 2.262 | 13.593 | 41.104 | 78.754 | 152 | 1.13 | 0.29 |
| Se | 1 | 2.278 | 13.181 | 40.881 | 78.631 | 136 | 1.02 | 0.26 |
| Se | 1 | 2.261 | 13.379 | 41.072 | 78.738 | 150 | 1.11 | 0.29 |
| Se | 1 | 2.281 | 13.101 | 40.816 | 78.597 | 131 | 0.99 | 0.25 |
| Se | 1 | 2.287 | 13.022 | 40.785 | 78.581 | 129 | 0.97 | 0.25 |
| Se | 1 | 2.280 | 13.039 | 40.788 | 78.584 | 130 | 0.97 | 0.25 |
| Sn | 1 | 2.518 | 13.572 | 40.880 | 78.624 | 202 | 0.68 | 0.17 |
| Sn | 1 | 2.520 | 13.578 | 40.882 | 78.625 | 202 | 0.68 | 0.17 |
| Hg | 1 | 2.552 | 6.222 | 39.292 | 77.816 | 83 | 0.10 | 0.02 |
| Hg | 1 | 2.563 | 6.108 | 39.253 | 77.796 | 77 | 0.09 | 0.02 |

### Ordering F2-5

The phonons are the learned potential's, from a supercell of 1680 atoms and a mesh of 12×6×4 wave vectors. Distances are those of its static structure, with no thermal expansion.

#### Near contacts

Each row is a set of contacts that symmetry makes equal, in the first shell of its two elements. Two elements are listed if their shortest distance is within 1.25 times the larger of their nearest-neighbour distances. A shell ends at the widest gap in their distances that begins within 1.35 times the shortest. σ² is in Å². The last column is the share of the two atoms' separate motion at 300 K that their moving together removes.

| Pair | Length (Å) | In the primitive cell | σ² at 20 K | σ² at 100 K | σ² at 200 K | σ² at 300 K | σ² at 450 K | σ² at 600 K | Correlation |
| --- | --- | --- | --- | --- | --- | --- | --- | --- | --- |
| Si–Se | 2.209 | 1 | 0.0018 | 0.0019 | 0.0021 | 0.0025 | 0.0033 | 0.0042 | 90% |
| Si–Se | 2.211 | 1 | 0.0018 | 0.0019 | 0.0021 | 0.0025 | 0.0033 | 0.0042 | 90% |
| Si–Se | 2.214 | 1 | 0.0019 | 0.0019 | 0.0021 | 0.0026 | 0.0033 | 0.0042 | 89% |
| Si–Se | 2.214 | 1 | 0.0019 | 0.0019 | 0.0021 | 0.0025 | 0.0033 | 0.0042 | 89% |
| Si–Se | 2.255 | 1 | 0.0019 | 0.0020 | 0.0022 | 0.0027 | 0.0036 | 0.0045 | 90% |
| Si–Se | 2.259 | 1 | 0.0020 | 0.0020 | 0.0023 | 0.0027 | 0.0036 | 0.0046 | 91% |
| Si–Se | 2.259 | 1 | 0.0020 | 0.0020 | 0.0023 | 0.0028 | 0.0036 | 0.0046 | 90% |
| Si–Se | 2.260 | 1 | 0.0020 | 0.0020 | 0.0023 | 0.0028 | 0.0037 | 0.0046 | 90% |
| Si–Se | 2.260 | 1 | 0.0020 | 0.0020 | 0.0023 | 0.0028 | 0.0037 | 0.0046 | 90% |
| Si–Se | 2.261 | 1 | 0.0020 | 0.0020 | 0.0023 | 0.0028 | 0.0037 | 0.0048 | 90% |
| Si–Se | 2.262 | 1 | 0.0020 | 0.0020 | 0.0023 | 0.0028 | 0.0037 | 0.0048 | 90% |
| Si–Se | 2.264 | 1 | 0.0020 | 0.0021 | 0.0024 | 0.0029 | 0.0039 | 0.0050 | 88% |
| Si–Se | 2.264 | 1 | 0.0020 | 0.0021 | 0.0024 | 0.0029 | 0.0039 | 0.0049 | 88% |
| Si–Se | 2.269 | 1 | 0.0020 | 0.0021 | 0.0025 | 0.0030 | 0.0041 | 0.0052 | 87% |
| Si–Se | 2.269 | 1 | 0.0020 | 0.0021 | 0.0025 | 0.0030 | 0.0040 | 0.0052 | 86% |
| Si–Se | 2.274 | 1 | 0.0020 | 0.0021 | 0.0024 | 0.0029 | 0.0039 | 0.0050 | 89% |
| Si–Se | 2.275 | 1 | 0.0020 | 0.0021 | 0.0024 | 0.0030 | 0.0039 | 0.0050 | 90% |
| Si–Se | 2.277 | 1 | 0.0020 | 0.0021 | 0.0024 | 0.0029 | 0.0039 | 0.0050 | 89% |
| Si–Se | 2.277 | 1 | 0.0020 | 0.0021 | 0.0024 | 0.0029 | 0.0039 | 0.0050 | 90% |
| Si–Se | 2.278 | 1 | 0.0020 | 0.0021 | 0.0024 | 0.0030 | 0.0040 | 0.0050 | 90% |
| Si–Se | 2.279 | 1 | 0.0020 | 0.0021 | 0.0024 | 0.0029 | 0.0039 | 0.0050 | 88% |
| Si–Se | 2.280 | 1 | 0.0021 | 0.0021 | 0.0024 | 0.0030 | 0.0040 | 0.0051 | 89% |
| Si–Se | 2.280 | 1 | 0.0021 | 0.0021 | 0.0024 | 0.0030 | 0.0039 | 0.0050 | 87% |
| Si–Se | 2.281 | 1 | 0.0020 | 0.0021 | 0.0024 | 0.0030 | 0.0040 | 0.0050 | 89% |
| Si–Se | 2.281 | 1 | 0.0021 | 0.0021 | 0.0025 | 0.0030 | 0.0040 | 0.0051 | 88% |
| Si–Se | 2.281 | 1 | 0.0021 | 0.0021 | 0.0025 | 0.0030 | 0.0040 | 0.0052 | 90% |
| Si–Se | 2.283 | 1 | 0.0021 | 0.0021 | 0.0025 | 0.0030 | 0.0040 | 0.0051 | 87% |
| Si–Se | 2.284 | 1 | 0.0021 | 0.0021 | 0.0025 | 0.0030 | 0.0041 | 0.0052 | 89% |
| Si–Se | 2.288 | 1 | 0.0021 | 0.0021 | 0.0025 | 0.0030 | 0.0041 | 0.0052 | 89% |
| Si–Se | 2.288 | 1 | 0.0021 | 0.0021 | 0.0025 | 0.0030 | 0.0041 | 0.0052 | 89% |
| Si–Se | 2.288 | 1 | 0.0021 | 0.0021 | 0.0025 | 0.0030 | 0.0041 | 0.0052 | 89% |
| Si–Se | 2.289 | 1 | 0.0021 | 0.0022 | 0.0025 | 0.0031 | 0.0041 | 0.0053 | 89% |
| Si–Se | 2.291 | 1 | 0.0021 | 0.0021 | 0.0025 | 0.0030 | 0.0041 | 0.0052 | 88% |
| Si–Se | 2.292 | 1 | 0.0021 | 0.0022 | 0.0025 | 0.0031 | 0.0041 | 0.0052 | 88% |
| Si–Se | 2.298 | 1 | 0.0021 | 0.0022 | 0.0025 | 0.0031 | 0.0041 | 0.0053 | 88% |
| Si–Se | 2.300 | 1 | 0.0021 | 0.0022 | 0.0025 | 0.0031 | 0.0042 | 0.0054 | 88% |
| Si–Se | 2.301 | 1 | 0.0021 | 0.0022 | 0.0025 | 0.0031 | 0.0041 | 0.0053 | 88% |
| Si–Se | 2.301 | 1 | 0.0021 | 0.0022 | 0.0026 | 0.0032 | 0.0043 | 0.0055 | 88% |
| Si–Se | 2.305 | 1 | 0.0022 | 0.0023 | 0.0026 | 0.0033 | 0.0044 | 0.0057 | 87% |
| Si–Se | 2.310 | 1 | 0.0022 | 0.0023 | 0.0026 | 0.0033 | 0.0044 | 0.0057 | 85% |
| Si–Se | 2.316 | 1 | 0.0022 | 0.0023 | 0.0027 | 0.0034 | 0.0045 | 0.0058 | 87% |
| Si–Se | 2.316 | 1 | 0.0022 | 0.0023 | 0.0027 | 0.0034 | 0.0046 | 0.0059 | 85% |
| Si–Se | 2.317 | 1 | 0.0022 | 0.0023 | 0.0027 | 0.0034 | 0.0046 | 0.0058 | 88% |
| Si–Se | 2.318 | 1 | 0.0022 | 0.0023 | 0.0027 | 0.0034 | 0.0046 | 0.0059 | 85% |
| Si–Se | 2.319 | 1 | 0.0022 | 0.0023 | 0.0027 | 0.0034 | 0.0047 | 0.0060 | 88% |
| Si–Se | 2.322 | 1 | 0.0022 | 0.0023 | 0.0027 | 0.0034 | 0.0047 | 0.0060 | 87% |
| Si–Se | 2.329 | 1 | 0.0022 | 0.0023 | 0.0028 | 0.0035 | 0.0047 | 0.0060 | 85% |
| Si–Se | 2.330 | 1 | 0.0022 | 0.0023 | 0.0027 | 0.0034 | 0.0047 | 0.0060 | 85% |
| Sn–Se | 2.508 | 1 | 0.0015 | 0.0016 | 0.0021 | 0.0029 | 0.0041 | 0.0054 | 90% |
| Sn–Se | 2.519 | 1 | 0.0015 | 0.0016 | 0.0023 | 0.0030 | 0.0043 | 0.0057 | 90% |
| Sn–Se | 2.519 | 1 | 0.0015 | 0.0016 | 0.0023 | 0.0031 | 0.0043 | 0.0057 | 91% |
| Sn–Se | 2.525 | 1 | 0.0015 | 0.0016 | 0.0022 | 0.0030 | 0.0043 | 0.0056 | 91% |
| Sn–Se | 2.529 | 1 | 0.0015 | 0.0017 | 0.0023 | 0.0031 | 0.0044 | 0.0057 | 90% |
| Sn–Se | 2.530 | 1 | 0.0015 | 0.0017 | 0.0023 | 0.0032 | 0.0045 | 0.0059 | 91% |
| Sn–Se | 2.531 | 1 | 0.0015 | 0.0017 | 0.0023 | 0.0031 | 0.0044 | 0.0058 | 89% |
| Sn–Se | 2.534 | 1 | 0.0015 | 0.0017 | 0.0023 | 0.0032 | 0.0045 | 0.0059 | 90% |
| Sn–Se | 2.543 | 1 | 0.0016 | 0.0017 | 0.0024 | 0.0033 | 0.0046 | 0.0061 | 89% |
| Sn–Se | 2.545 | 1 | 0.0016 | 0.0017 | 0.0024 | 0.0033 | 0.0047 | 0.0061 | 87% |
| Sn–Se | 2.545 | 1 | 0.0016 | 0.0017 | 0.0024 | 0.0033 | 0.0047 | 0.0061 | 87% |
| Sn–Se | 2.547 | 1 | 0.0016 | 0.0017 | 0.0024 | 0.0033 | 0.0047 | 0.0062 | 89% |
| Sn–Se | 2.548 | 1 | 0.0016 | 0.0017 | 0.0024 | 0.0033 | 0.0047 | 0.0062 | 89% |
| Sn–Se | 2.551 | 1 | 0.0016 | 0.0017 | 0.0024 | 0.0033 | 0.0047 | 0.0062 | 88% |
| Sn–Se | 2.556 | 1 | 0.0016 | 0.0018 | 0.0025 | 0.0034 | 0.0049 | 0.0064 | 89% |
| Sn–Se | 2.558 | 1 | 0.0016 | 0.0018 | 0.0025 | 0.0035 | 0.0050 | 0.0065 | 89% |
| Hg–Se | 2.547 | 1 | 0.0017 | 0.0022 | 0.0034 | 0.0048 | 0.0070 | 0.0093 | 85% |
| Hg–Se | 2.547 | 1 | 0.0016 | 0.0021 | 0.0033 | 0.0047 | 0.0068 | 0.0090 | 87% |
| Hg–Se | 2.550 | 1 | 0.0017 | 0.0022 | 0.0034 | 0.0048 | 0.0071 | 0.0093 | 85% |
| Hg–Se | 2.550 | 1 | 0.0016 | 0.0021 | 0.0033 | 0.0047 | 0.0068 | 0.0090 | 87% |
| Hg–Se | 2.559 | 1 | 0.0017 | 0.0022 | 0.0035 | 0.0049 | 0.0071 | 0.0094 | 86% |
| Hg–Se | 2.562 | 1 | 0.0017 | 0.0022 | 0.0035 | 0.0049 | 0.0072 | 0.0095 | 86% |
| Hg–Se | 2.588 | 1 | 0.0018 | 0.0024 | 0.0039 | 0.0056 | 0.0083 | 0.0109 | 80% |
| Hg–Se | 2.592 | 1 | 0.0018 | 0.0025 | 0.0040 | 0.0057 | 0.0084 | 0.0110 | 80% |
| Hg–Se | 2.770 | 1 | 0.0029 | 0.0055 | 0.0100 | 0.0147 | 0.0219 | 0.0291 | 72% |
| Hg–Se | 2.785 | 1 | 0.0031 | 0.0061 | 0.0113 | 0.0166 | 0.0248 | 0.0329 | 71% |
| Hg–Se | 2.788 | 1 | 0.0030 | 0.0061 | 0.0112 | 0.0165 | 0.0246 | 0.0327 | 69% |
| Hg–Se | 2.799 | 1 | 0.0031 | 0.0062 | 0.0114 | 0.0168 | 0.0250 | 0.0332 | 68% |
| Hg–Se | 2.860 | 1 | 0.0036 | 0.0087 | 0.0164 | 0.0243 | 0.0362 | 0.0481 | 48% |
| Hg–Se | 2.897 | 1 | 0.0040 | 0.0105 | 0.0200 | 0.0298 | 0.0445 | 0.0592 | 42% |
| Hg–Se | 2.928 | 1 | 0.0044 | 0.0118 | 0.0227 | 0.0337 | 0.0504 | 0.0671 | 39% |
| Hg–Se | 2.933 | 1 | 0.0044 | 0.0119 | 0.0227 | 0.0338 | 0.0505 | 0.0673 | 38% |

Where a shell is narrow, a measurement sees its thermal σ² and the static variance of its lengths added together. By kind, and split at any gap of over 0.2 Å, these are:

| Pair | Contacts in the primitive cell | Mean length (Å) | Static variance (Å²) | Thermal σ² at 20 K (Å²) | At 300 K | Range of lengths (Å) | Range of σ² at 300 K |
| --- | --- | --- | --- | --- | --- | --- | --- |
| Si–Se | 48 | 2.281 | 0.0008 | 0.0021 | 0.0030 | 2.209 to 2.330 | 0.0025 to 0.0035 |
| Sn–Se | 16 | 2.537 | 0.0002 | 0.0015 | 0.0032 | 2.508 to 2.558 | 0.0029 to 0.0035 |
| Hg–Se | 16 | 2.703 | 0.0222 | 0.0026 | 0.0142 | 2.547 to 2.933 | 0.0047 to 0.0338 |

#### Pair distribution

Every pair within 13.5 Å adds a Gaussian of variance σ² at its distance. With ρᵢⱼ(r) the pairs of two elements per Å and per atom, each counted from both of its atoms, ρ the atoms per Å³ and w an element's weight, G(r) = Σ wᵢ·wⱼ·ρᵢⱼ(r)/(⟨w⟩²·r) − 4πr·ρ. Here ρ = 1/26.473. For X-rays w is taken as the atomic number, and for neutrons it is the natural element's scattering length in pymatgen's table. At 300 K, in 1/Å²:

| r (Å) | X-rays | neutrons |
| --- | --- | --- |
| 1.20 | −0.57 | −0.57 |
| 1.30 | −0.62 | −0.62 |
| 1.40 | −0.66 | −0.66 |
| 1.50 | −0.71 | −0.71 |
| 1.60 | −0.76 | −0.76 |
| 1.70 | −0.81 | −0.81 |
| 1.80 | −0.85 | −0.85 |
| 1.90 | −0.90 | −0.90 |
| 2.00 | −0.95 | −0.95 |
| 2.10 | −0.97 | −0.95 |
| 2.20 | −0.17 | 0.26 |
| 2.30 | 0.78 | 1.70 |
| 2.40 | −0.56 | −0.50 |
| 2.50 | 1.80 | 0.88 |
| 2.60 | 1.38 | 0.65 |
| 2.70 | −0.56 | −0.71 |
| 2.80 | −0.72 | −0.84 |
| 2.90 | −0.85 | −0.93 |
| 3.00 | −1.07 | −1.10 |
| 3.10 | −1.25 | −1.27 |
| 3.20 | −1.26 | −1.26 |
| 3.30 | −1.07 | −1.04 |
| 3.40 | −0.60 | −0.49 |
| 3.50 | 0.13 | 0.35 |
| 3.60 | 0.77 | 1.05 |
| 3.70 | 1.54 | 1.84 |
| 3.80 | 2.26 | 2.54 |
| 3.90 | 2.23 | 2.36 |
| 4.00 | 1.52 | 1.52 |
| 4.10 | 0.94 | 0.92 |
| 4.20 | 0.63 | 0.60 |
| 4.30 | 0.49 | 0.46 |
| 4.40 | 0.50 | 0.48 |
| 4.50 | 0.46 | 0.45 |
| 4.60 | 0.18 | 0.17 |
| 4.70 | −0.24 | −0.25 |
| 4.80 | −0.65 | −0.67 |
| 4.90 | −0.97 | −1.00 |
| 5.00 | −1.14 | −1.16 |
| 5.10 | −1.19 | −1.18 |
| 5.20 | −1.15 | −1.12 |
| 5.30 | −1.06 | −1.01 |
| 5.40 | −0.95 | −0.87 |
| 5.50 | −0.84 | −0.73 |
| 5.60 | −0.66 | −0.58 |
| 5.70 | −0.35 | −0.39 |
| 5.80 | −0.02 | −0.19 |
| 5.90 | 0.11 | −0.12 |
| 6.00 | 0.02 | −0.20 |
| 6.10 | −0.11 | −0.31 |
| 6.20 | −0.19 | −0.36 |
| 6.30 | −0.12 | −0.25 |
| 6.40 | 0.27 | 0.20 |
| 6.50 | 1.10 | 1.08 |
| 6.60 | 1.99 | 2.01 |
| 6.70 | 2.25 | 2.28 |
| 6.80 | 1.75 | 1.81 |
| 6.90 | 1.07 | 1.18 |
| 7.00 | 0.62 | 0.75 |
| 7.10 | 0.31 | 0.43 |
| 7.20 | −0.02 | 0.05 |
| 7.30 | −0.40 | −0.37 |
| 7.40 | −0.73 | −0.71 |
| 7.50 | −0.87 | −0.82 |
| 7.60 | −0.75 | −0.67 |
| 7.70 | −0.48 | −0.39 |
| 7.80 | −0.24 | −0.15 |
| 7.90 | −0.10 | −0.02 |
| 8.00 | −0.05 | −0.02 |

#### Kinetic energies and isotopes

An atom's kinetic energy K is half of its share of every mode's energy, and its mean force constant is its mass times its mean square angular frequency. K exceeds the classical 3kT/2 by an amount that, when hot, goes as the force constant over the mass, so among one element's sites the stiffest draws the heavy isotopes most. Modes too soft to count elsewhere are given their classical energy here. For a nominal isotope one unit heavier than the element's mean mass m, whether or not it has one, ln β = (K/kT − 3/2)/(m + 1), to first order in the mass. For the first site below at 300 K that is (49.556/25.852 − 1.5)/(28.09 + 1) = 14.33×10⁻³. Between two phases at equilibrium the difference of their 1000 ln β is the vibrational part of the fractionation, per thousand. In the heaviest elements the nucleus's size matters more.

| Element | Atoms | Nearest neighbour (Å) | K at 20 K (meV) | K at 300 K | K at 600 K | Force constant (N/m) | 1000 ln β at 300 K | At 600 K |
| --- | --- | --- | --- | --- | --- | --- | --- | --- |
| Si | 1 | 2.214 | 34.550 | 49.556 | 83.225 | 257 | 14.33 | 3.77 |
| Si | 1 | 2.259 | 34.894 | 49.778 | 83.344 | 262 | 14.63 | 3.85 |
| Si | 1 | 2.209 | 34.858 | 49.762 | 83.341 | 262 | 14.61 | 3.85 |
| Si | 1 | 2.260 | 34.830 | 49.724 | 83.314 | 261 | 14.56 | 3.83 |
| Si | 1 | 2.262 | 34.738 | 49.623 | 83.254 | 258 | 14.42 | 3.79 |
| Si | 1 | 2.214 | 34.573 | 49.573 | 83.234 | 257 | 14.36 | 3.78 |
| Si | 1 | 2.255 | 34.719 | 49.699 | 83.303 | 261 | 14.52 | 3.82 |
| Si | 1 | 2.211 | 34.787 | 49.713 | 83.313 | 261 | 14.54 | 3.83 |
| Si | 1 | 2.259 | 34.359 | 49.405 | 83.137 | 253 | 14.13 | 3.71 |
| Si | 1 | 2.260 | 34.868 | 49.747 | 83.326 | 262 | 14.59 | 3.84 |
| Si | 1 | 2.261 | 34.757 | 49.635 | 83.261 | 259 | 14.44 | 3.79 |
| Si | 1 | 2.275 | 33.993 | 49.181 | 83.012 | 247 | 13.84 | 3.63 |
| Se | 1 | 2.214 | 13.173 | 40.895 | 78.644 | 137 | 1.02 | 0.26 |
| Se | 1 | 2.269 | 14.131 | 40.880 | 78.628 | 135 | 1.02 | 0.26 |
| Se | 1 | 2.301 | 14.754 | 41.193 | 78.794 | 156 | 1.17 | 0.30 |
| Se | 1 | 2.259 | 13.274 | 41.043 | 78.723 | 148 | 1.10 | 0.28 |
| Se | 1 | 2.531 | 12.706 | 40.617 | 78.489 | 117 | 0.89 | 0.23 |
| Se | 1 | 2.274 | 13.130 | 40.924 | 78.654 | 139 | 1.04 | 0.27 |
| Se | 1 | 2.291 | 14.520 | 41.181 | 78.789 | 156 | 1.16 | 0.30 |
| Se | 1 | 2.209 | 13.247 | 40.921 | 78.658 | 139 | 1.04 | 0.27 |
| Se | 1 | 2.264 | 14.634 | 41.054 | 78.719 | 147 | 1.10 | 0.28 |
| Se | 1 | 2.278 | 12.936 | 40.823 | 78.602 | 132 | 0.99 | 0.25 |
| Se | 1 | 2.283 | 13.065 | 40.791 | 78.584 | 130 | 0.97 | 0.25 |
| Se | 1 | 2.525 | 12.786 | 40.671 | 78.516 | 121 | 0.92 | 0.23 |
| Se | 1 | 2.262 | 13.583 | 41.101 | 78.753 | 151 | 1.12 | 0.29 |
| Se | 1 | 2.277 | 13.181 | 40.882 | 78.632 | 136 | 1.02 | 0.26 |
| Se | 1 | 2.260 | 13.402 | 41.075 | 78.740 | 150 | 1.11 | 0.29 |
| Se | 1 | 2.280 | 13.137 | 40.822 | 78.601 | 132 | 0.99 | 0.25 |
| Se | 1 | 2.289 | 12.980 | 40.773 | 78.575 | 128 | 0.96 | 0.25 |
| Se | 1 | 2.279 | 13.010 | 40.789 | 78.584 | 130 | 0.97 | 0.25 |
| Se | 1 | 2.214 | 13.151 | 40.903 | 78.648 | 138 | 1.03 | 0.26 |
| Se | 1 | 2.269 | 14.171 | 40.888 | 78.632 | 136 | 1.02 | 0.26 |
| Se | 1 | 2.298 | 14.654 | 41.178 | 78.787 | 155 | 1.16 | 0.30 |
| Se | 1 | 2.255 | 13.351 | 41.068 | 78.736 | 149 | 1.11 | 0.29 |
| Se | 1 | 2.305 | 13.253 | 40.882 | 78.635 | 136 | 1.02 | 0.26 |
| Se | 1 | 2.259 | 13.478 | 41.128 | 78.768 | 153 | 1.14 | 0.29 |
| Se | 1 | 2.292 | 14.427 | 41.162 | 78.779 | 155 | 1.15 | 0.30 |
| Se | 1 | 2.211 | 13.266 | 40.909 | 78.651 | 138 | 1.03 | 0.26 |
| Se | 1 | 2.264 | 14.481 | 41.029 | 78.706 | 145 | 1.09 | 0.28 |
| Se | 1 | 2.275 | 13.194 | 41.014 | 78.707 | 146 | 1.08 | 0.28 |
| Se | 1 | 2.281 | 13.027 | 40.783 | 78.580 | 129 | 0.97 | 0.25 |
| Se | 1 | 2.300 | 13.372 | 40.953 | 78.673 | 141 | 1.05 | 0.27 |
| Se | 1 | 2.261 | 13.613 | 41.109 | 78.756 | 152 | 1.13 | 0.29 |
| Se | 1 | 2.277 | 13.174 | 40.881 | 78.631 | 136 | 1.02 | 0.26 |
| Se | 1 | 2.260 | 13.365 | 41.068 | 78.736 | 149 | 1.11 | 0.29 |
| Se | 1 | 2.281 | 13.037 | 40.803 | 78.590 | 131 | 0.98 | 0.25 |
| Se | 1 | 2.284 | 13.059 | 40.790 | 78.584 | 130 | 0.97 | 0.25 |
| Se | 1 | 2.280 | 13.037 | 40.777 | 78.577 | 129 | 0.97 | 0.25 |
| Sn | 1 | 2.508 | 13.770 | 40.957 | 78.663 | 210 | 0.70 | 0.18 |
| Sn | 1 | 2.519 | 13.543 | 40.871 | 78.619 | 201 | 0.68 | 0.17 |
| Sn | 1 | 2.525 | 13.729 | 40.932 | 78.650 | 207 | 0.70 | 0.18 |
| Sn | 1 | 2.519 | 13.533 | 40.868 | 78.618 | 201 | 0.68 | 0.17 |
| Hg | 1 | 2.550 | 6.217 | 39.291 | 77.815 | 83 | 0.10 | 0.02 |
| Hg | 1 | 2.562 | 6.156 | 39.256 | 77.797 | 77 | 0.09 | 0.02 |
| Hg | 1 | 2.547 | 6.203 | 39.292 | 77.816 | 83 | 0.10 | 0.02 |
| Hg | 1 | 2.559 | 6.127 | 39.257 | 77.798 | 77 | 0.09 | 0.02 |

### Limits

As a test, six supercells were drawn from the harmonic phonons' own distribution of displacements, with zero-point motion. This is the rms force that the harmonic constants miss in them, as a share of the whole, at the first of 100, 300 and 600 K where it passes 40%. The test's supercell is smaller than the phonons', and has harmonic constants of its own. A large share need not shift an element's mean frequency much.

| T (K) | All atoms of ordering F2-1 | Si | Se | Sn | Hg |
| --- | --- | --- | --- | --- | --- |
| 300 | 25% | 23% | 25% | 23% | 45% |

| T (K) | All atoms of ordering F2-5 | Si | Se | Sn | Hg |
| --- | --- | --- | --- | --- | --- |
| 600 | 34% | 29% | 34% | 31% | 62% |

The motion is harmonic, so the peaks are symmetric. These values have no error bar of their own. With the force constants interpolated between the supercell's own wave vectors, ordering F2-1 has imaginary modes down to 0.47i THz, which are left out of any sum that meets them. At q = (5/37, 2/37, 10/37) in the conventional cell's reciprocal axes, interpolation gives 0.47i THz, and a supercell that holds that wave vector gives 0.38 THz. So that mode is an artefact of the interpolation. False softness tends to overstate the atoms' thermal motion, and makes other values that hang on the lowest modes less sure. With the force constants interpolated between the supercell's own wave vectors, ordering F2-5 has imaginary modes down to 0.41i THz, which are left out of any sum that meets them. At q = (−1/19, −2/19, −2/19) in the conventional cell's reciprocal axes, interpolation gives 0.41i THz, and a supercell that holds that wave vector gives 0.24 THz. So that mode is an artefact of the interpolation. False softness tends to overstate the atoms' thermal motion, and makes other values that hang on the lowest modes less sure. For Hg in ordering F2-1 45% of the rms force isn't harmonic at 300 K, so that element's motion is rough from there. For Hg in ordering F2-5 62% of the rms force isn't harmonic at 600 K, so that element's motion is rough from there. No separate long-range electric term is added to the phonons, so the splitting of longitudinal from transverse optical modes is missing at Γ and rough near it. Neutrons are strongly absorbed by natural Hg, and that absorption is left out.

## Optical properties of Si3SnHgSe9 in polymorph F2

Values are for ordering F2-1 (P1) alone. It stands for 92% of this polymorph's weight at 300 K, which includes any orderings that have no DFT of their own.

#### Set-up

The cell has 28 atoms, and these vectors in Å, which fix the axes x, y and z and all fractional coordinates: a₁ = (6.7008, 0.0037, 0.0251); a₂ = (3.3425, 5.8576, -0.0004); a₃ = (3.3969, -0.4038, 19.3588). The ground state is that of r²SCAN+rVV10 in VASP, at 600 eV on a 3×3×1 mesh, with 200 valence electrons.

```
       N       E                     dE             d eps       ncg     rms          rms(c)
DAV:   1    -0.465095468157E+03   -0.46510E+03   -0.50375E+00  2208   0.122E+01    0.415E+00
DAV:   2    -0.465007397665E+03    0.88070E-01   -0.46143E-01  2456   0.538E+00    0.298E+00
DAV:   3    -0.465008181485E+03   -0.78382E-03   -0.18053E-01  2424   0.185E+00    0.963E-01
DAV:   4    -0.465007303733E+03    0.87775E-03   -0.24441E-02  2368   0.102E+00    0.374E-01
DAV:   5    -0.465007487467E+03   -0.18373E-03   -0.34144E-03  2280   0.241E-01    0.137E-01
DAV:   6    -0.465007291405E+03    0.19606E-03   -0.67731E-04  2384   0.203E-01    0.460E-02
DAV:   7    -0.465007260727E+03    0.30678E-04   -0.11149E-04  1752   0.444E-02    0.266E-02
DAV:   8    -0.465007232793E+03    0.27933E-04   -0.10436E-05  1144   0.344E-02    0.884E-03
DAV:   9    -0.465007235705E+03   -0.29114E-05   -0.40086E-06   960   0.442E-02
   1 F= -.46500724E+03 E0= -.46500724E+03  d E =-.128778E-13
```

Its density was then held while many empty bands were found on other meshes. ε₂ is the sum of the squared dipoles of all the vertical transitions at each energy, broadened by Gaussians of 0.1 eV, since tetrahedra need too much memory in so large a cell. This treats electrons and holes as independent, so it has no excitons, no local fields and no transitions that need a phonon. These are the optical run's main settings.

```
ENCUT = 600
NBANDS = 317
ISMEAR = 0
SIGMA = 0.1
METAGGA = R2SCAN
LUSE_VDW = True
BPARAM = 11.95
CPARAM = 0.0093
ICHARG = 11
LOPTICS = True
OMEGAMAX = 120
NEDOS = 12001
CSHIFT = 1e-06
```

#### Convergence

Both meshes are moved off Γ by half a step, along each axis that has more than one point. A point that lies right on a light band's edge gives that edge too much weight, and here the edge is at Γ.

On the 5×5×1 mesh VASP's real part begins with the static tensor:

```
  frequency dependent      REAL DIELECTRIC FUNCTION (independent particle, no local field effects) density-density
     E(ev)        X           Y           Z
    0.000000    7.681461    7.499712    7.212148
```

On the 7×7×2 mesh VASP's real part begins with the static tensor:

```
  frequency dependent      REAL DIELECTRIC FUNCTION (independent particle, no local field effects) density-density
     E(ev)        X           Y           Z
    0.000000    7.695173    7.499841    7.182021
```

| Mesh | Distinct points | Bands | Complete to (eV) | Least direct gap (eV) | ε₁(0) along x | Along y | Along z | Mean |
| --- | --- | --- | --- | --- | --- | --- | --- | --- |
| 5×5×1 | 13 | 320 | 22.83 | 1.673 | 7.680 | 7.498 | 7.211 | 7.463 |
| 7×7×2 | 49 | 320 | 22.57 | 1.609 | 7.693 | 7.498 | 7.180 | 7.457 |

A run is complete up to its top band's lowest level, measured from the valence top. VASP rounds the number of bands up to suit its processors, so two meshes can have unlike numbers. The finer mesh is the one used from here on. As a check, the static limit was also summed directly from the dipoles at the mesh's points, as ε = 1 + (8π e²/V) Σ w r²/ΔE, where r² is the squared dipole as a mean over x, y and z, with e² = 14.400 eV Å, V = 759.07 Å³ and w each point's weight with its spins. That gives 7.457, against 7.459 from VASP. Up to 20 eV, where both runs are complete, this sum is 7.418 on the coarser mesh and 7.412 on the finer. The table shows how this sum and the oscillator strengths build up with the transitions' energy.

| Up to (eV) | ε₁(0) so far | Electrons' worth of strength |
| --- | --- | --- |
| 2 | 1.041 | 0.08 |
| 3 | 1.993 | 3.65 |
| 4 | 3.032 | 10.73 |
| 5 | 4.054 | 22.07 |
| 6 | 4.988 | 37.65 |
| 7 | 5.790 | 56.25 |
| 8 | 6.359 | 73.70 |
| 9 | 6.711 | 87.61 |
| 10 | 6.950 | 99.43 |
| 12 | 7.198 | 115.51 |
| 14 | 7.300 | 124.85 |
| 16 | 7.355 | 131.53 |
| 18 | 7.390 | 137.01 |
| 20 | 7.412 | 141.50 |
| 22 | 7.428 | 145.25 |
| 24 | 7.438 | 148.26 |
| 26 | 7.445 | 150.49 |
| 28 | 7.449 | 152.33 |
| 30 | 7.452 | 153.37 |
| all | 7.457 | 158.81 |

A complete set of bands would give about the cell's 200 electrons, so 41 are missing, all in transitions above 22.57 eV. One electron's strength at the energy ΔE adds (4π e² ħ²/mV)/ΔE² = 1.82 eV²/ΔE² to the static permittivity. So the permittivity here is too low, by at most 41 × 1.82/22.57² = 0.15, and by less as far as those transitions lie higher.

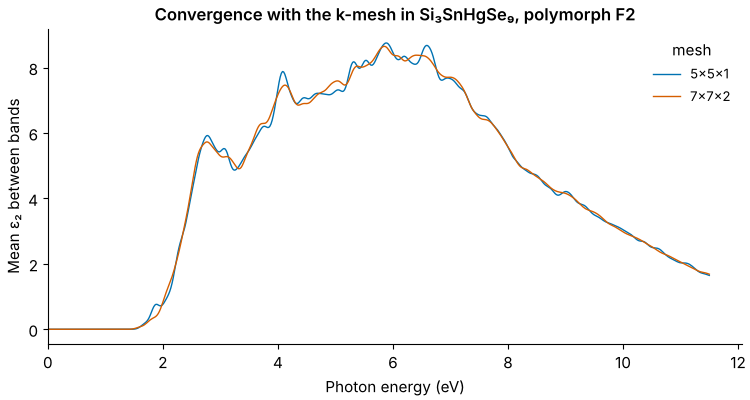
The mean ε₂ of transitions between bands on each k-mesh, as calculated, with no shift and no further smoothing.

#### The gap

The band edges were sought on the finer mesh and in a further run at the held density, at Γ and at the band edges' own points. These are VASP's levels in eV round the gap, where the edges and the least direct gap lie.

```
 k-point     1 :      -0.0714   -0.0714    0.2500
  band No.  band energies     occupation
     99       2.1320      2.00000
    100       2.2538      2.00000
    101       3.8623      0.00000
    102       4.2376      0.00000
 k-point     2 :       0.0000    0.0000    0.0000
  band No.  band energies     occupation
     99       2.2349      2.00000
    100       2.2433      2.00000
    101       3.7585      0.00000
    102       4.2238      0.00000
```

So r²SCAN+rVV10 has the valence top at (-0.071, -0.071, 0.25) and the conduction bottom at Γ, and its gap is 3.7585 − 2.2538 = 1.505 eV. The least direct gap is 1.515 eV, at Γ.

A semilocal functional tends to make gaps too narrow, so the levels were calculated again in the hybrid HSE06. A gap needs fewer k-points than a spectrum does. It was run at 500 eV on a 3×3×1 mesh, with the band edges' own points added at no weight where the mesh lacks them. r²SCAN was run first with the same settings and no rVV10, to give the starting orbitals and a gap to compare with.

```
 k-point     1 :       0.0000    0.0000    0.0000
  band No.  band energies     occupation
     99       2.2458      2.00000
    100       2.2538      2.00000
    101       3.7864      0.00000
    102       4.2428      0.00000
```

Its gap is 3.7864 − 2.2538 = 1.533 eV, and its least direct gap among these few points 1.533 eV. The hybrid then took these settings and cycles.

```
ENCUT = 500
NBANDS = 128
GGA = PE
LHFCALC = True
HFSCREEN = 0.20787
PRECFOCK = Fast
```

```
       N       E                     dE             d eps       ncg     rms          rms(c)
DAV:   1    -0.138794106491E+03   -0.13879E+03   -0.37694E+00  1776   0.924E+00    0.141E+00
DAV:   2    -0.138844856518E+03   -0.50750E-01   -0.37302E-01  2208   0.228E+00    0.178E+00
DAV:   3    -0.138839317020E+03    0.55395E-02   -0.16058E-02  1968   0.514E-01    0.143E+00
DAV:   4    -0.138837136639E+03    0.21804E-02   -0.74952E-03  1936   0.267E-01    0.111E+00
DAV:   5    -0.138836951940E+03    0.18470E-03   -0.23675E-03  1536   0.171E-01    0.844E-01
DAV:   6    -0.138836924124E+03    0.27816E-04   -0.41434E-04   880   0.151E-01    0.635E-01
DAV:   7    -0.138836900759E+03    0.23365E-04   -0.28414E-04   880   0.235E-01
   1 F= -.13883690E+03 E0= -.13883690E+03  d E =-.691941E-67
```

These are its levels at every point that was run.

```
 k-point     1 :       0.0000    0.0000    0.0000
  band No.  band energies     occupation
     99       1.9339      2.00000
    100       1.9486      2.00000
    101       3.9795      0.00000
    102       4.4810      0.00000
 k-point     2 :       0.3333    0.0000    0.0000
  band No.  band energies     occupation
     99       1.7321      2.00000
    100       1.7723      2.00000
    101       4.5418      0.00000
    102       4.5972      0.00000
 k-point     3 :       0.0000    0.3333    0.0000
  band No.  band energies     occupation
     99       1.5667      2.00000
    100       1.8116      2.00000
    101       4.4971      0.00000
    102       4.5349      0.00000
 k-point     4 :       0.3333    0.3333    0.0000
  band No.  band energies     occupation
     99       1.5932      2.00000
    100       1.6780      2.00000
    101       4.5103      0.00000
    102       4.5547      0.00000
 k-point     5 :      -0.3333    0.3333    0.0000
  band No.  band energies     occupation
     99       1.6746      2.00000
    100       1.7061      2.00000
    101       4.0452      0.00000
    102       4.4179      0.00000
```

The valence top lies at Γ and the conduction bottom at Γ, so the gap is 3.9795 − 1.9486 = 2.031 eV. Among these points the least direct gap is 2.031 eV, at Γ. At the same settings the hybrid thus changes the gap by +0.498 eV. Those settings, with no rVV10, a lower cutoff and fewer points, take the gap from r²SCAN+rVV10's 1.505 to 1.533 eV, which no error bar here covers. Against the gap of the spectrum's own bands, HSE06's lies 2.0309 − 1.5047 = 0.5262 eV higher. Moving all their empty levels up by that puts their least direct gap at 1.515 + 0.526 = 2.04 eV.

For an error bar both were run again on a 2×2×1 mesh. First r²SCAN, then HSE06:

```
 k-point     1 :       0.0000    0.0000    0.0000
  band No.  band energies     occupation
     99       2.2599      2.00000
    100       2.2659      2.00000
    101       3.7903      0.00000
    102       4.2468      0.00000
```

```
 k-point     1 :       0.0000    0.0000    0.0000
  band No.  band energies     occupation
     99       1.9410      2.00000
    100       1.9519      2.00000
    101       3.9925      0.00000
    102       4.4946      0.00000
```

Here the gaps are 3.7903 − 2.2659 = 1.524 eV and 3.9925 − 1.9519 = 2.041 eV, so the hybrid's change is +0.516 eV. HSE06's gaps on the two meshes differ by |2.0309 − 2.0406| = 0.0097 eV.

Heavy atoms' orbitals make up part of the band edges, so r²SCAN was also run with spinors and spin–orbit coupling, self-consistently on a 2×2×1 mesh with the band edges' own points added. Without the coupling it gave edges that are already printed above. These are the edges with it, where each level holds one electron.

```
 k-point     1 :       0.0000    0.0000    0.0000
  band No.  band energies     occupation
    197       2.2670      1.00000
    198       2.2670      1.00000
    199       2.2948      1.00000
    200       2.2948      1.00000
    201       3.7941      0.00000
    202       3.7941      0.00000
    203       4.2496      0.00000
    204       4.2496      0.00000
```

The gap goes from 3.7903 − 2.2659 = 1.524 eV to 3.7941 − 2.2948 = 1.499 eV, a change of -0.025 eV. Added to HSE06's gap, that gives 2.01 eV. The spectrum below leaves the coupling out.

#### Which transitions are allowed

A transition's oscillator strength along an axis is f = ΔE |r|² / (ħ²/2m), with r the dipole between its two states, read from VASP's file WAVEDER. It is added up over degenerate levels, for one spin. ħ²/2m is 3.810 eV Å². Here and below, physical constants are CODATA's. V1 is the highest filled band and C1 the lowest empty one. Here a transition counts as allowed if f reaches 0.05 along some axis, as forbidden if it stays under 0.001, and as weak in between. These are the lowest at the points of the further run, among those from at most the 11 highest filled bands to at most the 7 lowest empty ones, with r²SCAN+rVV10's own energies.

At (-0.071, -0.071, 0.25):

| ΔE (eV) | From | To | r² along x, y, z (Å²) | f along x | f along y | f along z | Kind |
| --- | --- | --- | --- | --- | --- | --- | --- |
| 1.608 | V1 (Se p 89%) | C1 (Se p 57%, Sn s 21% and Se s 13%) | 0.0962, 0.0072, 0.5410 | 0.0406 | 0.0030 | 0.2284 | allowed |
| 1.730 | V2 (Se p 90%) | C1 (Se p 57%, Sn s 21% and Se s 13%) | 0.2421, 0.2922, 0.1651 | 0.1099 | 0.1327 | 0.0750 | allowed |
| 1.837 | V3 (Se p 86%) | C1 (Se p 57%, Sn s 21% and Se s 13%) | 0.3483, 0.4300, 0.2156 | 0.1679 | 0.2073 | 0.1039 | allowed |
| 1.984 | V1 (Se p 89%) | C2 (Se p 58%, Sn s 15% and Se s 11%) | 0.1851, 0.4822, 0.0124 | 0.0964 | 0.2511 | 0.0065 | allowed |
| 2.025 | V4 (Se p 92%) | C1 (Se p 57%, Sn s 21% and Se s 13%) | 0.1036, 0.1814, 0.0524 | 0.0550 | 0.0964 | 0.0279 | allowed |
| 2.106 | V2 (Se p 90%) | C2 (Se p 58%, Sn s 15% and Se s 11%) | 0.1655, 0.0223, 0.0277 | 0.0915 | 0.0123 | 0.0153 | allowed |
| 2.129 | V5 (Se p 96%) | C1 (Se p 57%, Sn s 21% and Se s 13%) | 0.0644, 0.1004, 0.0209 | 0.0360 | 0.0561 | 0.0117 | allowed |
| 2.156 | V6 (Se p 93%) | C1 (Se p 57%, Sn s 21% and Se s 13%) | 0.1296, 0.0564, 0.0100 | 0.0733 | 0.0319 | 0.0056 | allowed |
| 2.185 | V7 (Se p 93%) | C1 (Se p 57%, Sn s 21% and Se s 13%) | 0.0479, 0.2104, 0.0067 | 0.0274 | 0.1206 | 0.0038 | allowed |
| 2.212 | V3 (Se p 86%) | C2 (Se p 58%, Sn s 15% and Se s 11%) | 0.2377, 0.3792, 0.0521 | 0.1380 | 0.2202 | 0.0302 | allowed |
| 2.244 | V1 (Se p 89%) | C3 (Se p 50%, Hg s 18% and Se s 13%) | 0.2669, 0.5994, 0.1911 | 0.1572 | 0.3530 | 0.1125 | allowed |
| 2.256 | V8 (Se p 93%) | C1 (Se p 57%, Sn s 21% and Se s 13%) | 0.0380, 0.8858, 0.0259 | 0.0225 | 0.5245 | 0.0153 | allowed |

At Γ:

| ΔE (eV) | From | To | r² along x, y, z (Å²) | f along x | f along y | f along z | Kind |
| --- | --- | --- | --- | --- | --- | --- | --- |
| 1.515 | V1 (Se p 89%) | C1 (Se p 53%, Sn s 19% and Se s 17%) | 0.1102, 0.0006, 0.0073 | 0.0438 | 0.0002 | 0.0029 | weak |
| 1.524 | V2 (Se p 90%) | C1 (Se p 53%, Sn s 19% and Se s 17%) | 0.5662, 0.7018, 0.8281 | 0.2264 | 0.2806 | 0.3311 | allowed |
| 1.706 | V3 (Se p 86%) | C1 (Se p 53%, Sn s 19% and Se s 17%) | 0.5383, 1.0259, 0.5398 | 0.2411 | 0.4595 | 0.2417 | allowed |
| 1.876 | V4 (Se p 93%) | C1 (Se p 53%, Sn s 19% and Se s 17%) | 0.6349, 0.4504, 0.0013 | 0.3127 | 0.2218 | 0.0006 | allowed |
| 1.980 | V1 (Se p 89%) | C2 (Se p 58% and Sn s 18%) | 0.0310, 0.4332, 0.0090 | 0.0161 | 0.2252 | 0.0047 | allowed |
| 1.989 | V2 (Se p 90%) | C2 (Se p 58% and Sn s 18%) | 0.1021, 0.0658, 0.0011 | 0.0533 | 0.0343 | 0.0006 | allowed |
| 2.001 | V5 (Se p 94%) | C1 (Se p 53%, Sn s 19% and Se s 17%) | 0.0148, 0.2059, 0.0967 | 0.0078 | 0.1082 | 0.0508 | allowed |
| 2.026 | V6 (Se p 95%) | C1 (Se p 53%, Sn s 19% and Se s 17%) | 0.7136, 0.1595, 0.0192 | 0.3794 | 0.0848 | 0.0102 | allowed |
| 2.057 | V7 (Se p 94%) | C1 (Se p 53%, Sn s 19% and Se s 17%) | 0.0085, 0.2698, 0.0676 | 0.0046 | 0.1457 | 0.0365 | allowed |
| 2.099 | V8 (Se p 90%) | C1 (Se p 53%, Sn s 19% and Se s 17%) | 1.1153, 0.5682, 0.2793 | 0.6145 | 0.3130 | 0.1539 | allowed |
| 2.135 | V9 (Se p 94%) | C1 (Se p 53%, Sn s 19% and Se s 17%) | 0.3284, 0.5166, 0.0000 | 0.1840 | 0.2895 | 0.0000 | allowed |
| 2.172 | V3 (Se p 86%) | C2 (Se p 58% and Sn s 18%) | 0.0086, 0.0555, 0.0051 | 0.0049 | 0.0316 | 0.0029 | weak |

The lowest transition, at Γ, goes from Se p 89% to Se p 53%, Sn s 19% and Se s 17%. It is weak, with f = 0.044 along x. The lowest allowed one at the points listed lies 0.009 eV higher, at Γ.

#### The spectrum

These are rows of VASP's imaginary part, every 0.1 eV and then every 0.5, on the 7×7×2 mesh, from just under the gap, before any shift.

```
  frequency dependent IMAGINARY DIELECTRIC FUNCTION (independent particle, no local field effects) density-density
     E(ev)      X         Y         Z
    1.300000    0.000001    0.000001    0.000007
    1.400000    0.000242    0.000328    0.001239
    1.500000    0.006339    0.011330    0.030373
    1.600000    0.036140    0.066384    0.127147
    1.700000    0.133665    0.156598    0.237903
    1.800000    0.261138    0.303780    0.350548
    1.900000    0.314847    0.388229    0.552215
    2.000000    0.643790    0.708750    1.136544
    2.100000    1.228892    1.212825    1.540994
    2.200000    1.683508    1.938748    1.845106
    2.300000    2.357336    2.798778    2.378144
    2.400000    3.716762    3.578346    2.887953
    2.500000    5.013048    4.513453    3.601715
    2.600000    5.779457    6.119243    3.921149
    2.700000    6.456301    6.434362    4.032632
    2.800000    6.911562    5.839563    4.234089
    2.900000    6.885738    5.309213    4.219165
    3.000000    6.317074    5.322263    4.284862
    3.100000    5.855295    5.435298    4.592813
    3.200000    5.739757    5.315193    4.441727
    3.300000    5.615217    4.930924    4.282208
    3.400000    5.514964    5.045625    4.680257
    3.500000    5.881579    5.242870    5.350361
    3.600000    6.278463    5.596749    5.970204
    3.700000    6.670393    5.873165    6.257042
    3.800000    6.866039    6.124200    5.970726
    3.900000    7.360550    6.998668    5.705971
    4.000000    7.983633    7.599854    5.904199
    4.100000    8.365786    7.627825    6.373256
    4.200000    8.107107    7.456009    6.413205
    4.300000    7.257081    7.511763    6.039576
    4.400000    7.100776    7.695086    5.804701
    4.500000    7.223474    7.376667    6.112469
    4.600000    7.341002    7.065458    6.636952
    4.700000    7.403291    7.205121    6.929160
    4.800000    7.455612    7.376867    7.042981
    4.900000    7.521520    7.563953    7.321040
    5.000000    7.838237    7.231085    7.622122
    5.100000    8.041098    6.902024    7.648713
    5.200000    7.956809    7.158916    7.464179
    5.300000    8.444213    7.827029    7.397758
    5.400000    8.409152    8.297814    7.370209
    5.500000    8.106595    8.638951    7.400280
    5.600000    8.202830    8.424057    7.731237
    5.700000    8.426454    8.342590    8.276296
    5.800000    8.564389    8.560260    8.702315
    5.900000    8.520961    8.557498    8.684436
    6.000000    8.226387    8.234626    8.657590
    6.100000    8.152382    8.092672    8.802862
    6.200000    7.961604    7.878374    8.804424
    6.300000    8.101645    7.963548    8.861035
    6.400000    8.238010    8.173620    8.729891
    6.500000    8.287141    8.195493    8.619103
    6.600000    8.196014    8.086635    8.640121
    6.700000    8.174137    7.815221    8.333831
    6.800000    8.056839    7.538904    7.917409
    6.900000    7.874338    7.510512    7.786081
    7.000000    7.489786    7.550947    8.067866
    7.100000    7.021530    7.397230    8.438388
    7.200000    6.805635    7.245464    8.167139
    7.300000    6.487301    7.038854    7.576433
    7.400000    6.239525    6.581528    7.247129
    7.500000    6.070632    6.304933    7.121566
    7.600000    5.966704    6.169234    7.101169
    7.700000    5.782367    6.069534    7.111423
    7.800000    5.682414    5.854532    6.820474
    7.900000    5.604292    5.656570    6.312730
    8.000000    5.409916    5.501949    5.815789
    8.100000    5.238165    5.197273    5.388973
    8.200000    4.991611    4.851684    5.158210
    8.300000    4.905427    4.684463    5.127936
    8.400000    4.800632    4.529248    5.038734
    8.500000    4.699279    4.423599    4.887921
    8.600000    4.527512    4.393591    4.725126
    8.700000    4.311407    4.345806    4.504401
    8.800000    4.238455    4.259056    4.252130
    8.900000    4.264158    4.232487    4.074891
    9.000000    4.285642    4.233576    3.946118
    9.100000    4.236575    4.134813    3.818593
    9.200000    4.057329    4.008237    3.694480
    9.300000    3.830584    3.838337    3.577636
    9.400000    3.698196    3.719542    3.510564
    9.500000    3.672296    3.611518    3.452764
    9.600000    3.595467    3.459090    3.349510
    9.700000    3.437783    3.282899    3.183607
    9.800000    3.262160    3.213688    3.076444
    9.900000    3.100652    3.141449    3.033078
   10.000000    2.972623    3.001660    2.960718
   10.100000    2.807473    2.956791    2.907384
   10.200000    2.724390    2.833408    2.901329
   10.300000    2.679264    2.743122    2.774252
   10.400000    2.596651    2.653909    2.624814
   10.500000    2.508631    2.583011    2.489584
   10.600000    2.385608    2.492754    2.344921
   10.700000    2.277347    2.426733    2.231053
   10.800000    2.206993    2.342561    2.175653
   10.900000    2.097311    2.259948    2.073549
   11.000000    2.027556    2.163115    1.969786
   11.100000    1.939600    2.053493    1.898618
   11.200000    1.820273    2.003363    1.821348
   11.300000    1.722786    1.911479    1.733440
   11.400000    1.670648    1.848992    1.687290
   11.500000    1.631925    1.784870    1.637341
   12.000000    1.452459    1.506764    1.396125
   12.500000    1.234869    1.177618    1.174326
   13.000000    1.010045    0.956841    1.023756
   13.500000    0.824296    0.839874    0.891803
   14.000000    0.715633    0.734880    0.782492
   14.500000    0.657946    0.690542    0.712254
   15.000000    0.601676    0.642637    0.662392
   15.500000    0.563605    0.575216    0.590297
   16.000000    0.541440    0.577426    0.559190
   16.500000    0.498730    0.503370    0.500569
   17.000000    0.450593    0.455866    0.449493
   17.500000    0.408266    0.415709    0.424934
   18.000000    0.379261    0.401980    0.391877
   18.500000    0.374532    0.367934    0.366881
   19.000000    0.337518    0.340452    0.331552
   19.500000    0.301065    0.306195    0.324755
   20.000000    0.283838    0.286949    0.297459
   20.500000    0.264494    0.268058    0.281480
   21.000000    0.246694    0.249766    0.270568
   21.500000    0.229016    0.232993    0.243573
   22.000000    0.213684    0.215830    0.231981
   22.500000    0.197133    0.203765    0.211008
```

Every transition under 30 eV was moved up by the 0.526 eV that brings the gap to HSE06's, with its dipole kept, and ε₁ was found again. That takes the mean static permittivity from 7.46 to 6.81, with principal values from 6.51 to 7.13.

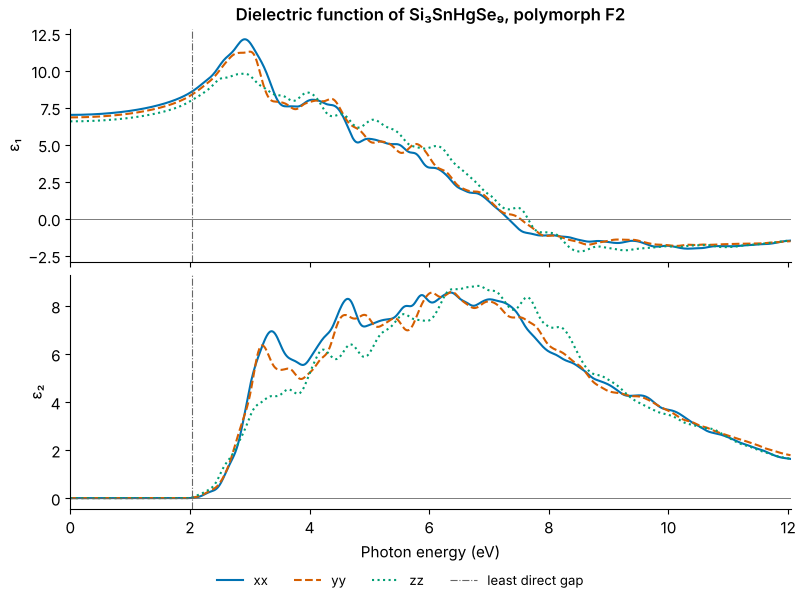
The real (top) and imaginary (bottom) diagonal parts of the dielectric tensor from independent transitions in r²SCAN+rVV10, moved up by 0.53 eV to HSE06's gap, smoothed by 0.05 eV.

The table gives the tensor that results, in the axes above, each value as a mean over 0.02 eV. The complex index is n + ik = √ε, the absorption coefficient is α = 4πk/λ, and the reflectance face on is |(√ε − 1)/(√ε + 1)|². In the table n, k and α are those of the mean of the tensor's diagonal, and R is the mean over its three principal polarisations.

| Energy (eV) | ε₁ xx | ε₁ yy | ε₁ zz | ε₁ xy | ε₁ xz | ε₁ yz | ε₂ xx | ε₂ yy | ε₂ zz | ε₂ xy | ε₂ xz | ε₂ yz | n | k | α (1/µm) | R (%) |
| --- | --- | --- | --- | --- | --- | --- | --- | --- | --- | --- | --- | --- | --- | --- | --- | --- |
| 0.0 | 7.01 | 6.84 | 6.58 | -0.11 | -0.18 | 0.08 | 0.00 | 0.00 | 0.00 | 0.00 | 0.00 | 0.00 | 2.610 | 0.000 | 0.00 | 19.9 |
| 0.5 | 7.08 | 6.91 | 6.63 | -0.11 | -0.18 | 0.08 | 0.00 | 0.00 | 0.00 | 0.00 | 0.00 | 0.00 | 2.621 | 0.000 | 0.00 | 20.0 |
| 1.0 | 7.28 | 7.10 | 6.81 | -0.12 | -0.19 | 0.08 | 0.00 | 0.00 | 0.00 | 0.00 | 0.00 | 0.00 | 2.658 | 0.000 | 0.00 | 20.5 |
| 1.1 | 7.35 | 7.16 | 6.87 | -0.12 | -0.19 | 0.08 | 0.00 | 0.00 | 0.00 | 0.00 | 0.00 | 0.00 | 2.669 | 0.000 | 0.00 | 20.7 |
| 1.2 | 7.42 | 7.23 | 6.93 | -0.12 | -0.19 | 0.08 | 0.00 | 0.00 | 0.00 | 0.00 | 0.00 | 0.00 | 2.682 | 0.000 | 0.00 | 20.9 |
| 1.3 | 7.50 | 7.31 | 7.00 | -0.13 | -0.20 | 0.08 | 0.00 | 0.00 | 0.00 | 0.00 | 0.00 | 0.00 | 2.696 | 0.000 | 0.00 | 21.0 |
| 1.4 | 7.59 | 7.40 | 7.08 | -0.13 | -0.20 | 0.09 | 0.00 | 0.00 | 0.00 | 0.00 | 0.00 | 0.00 | 2.712 | 0.000 | 0.00 | 21.3 |
| 1.5 | 7.69 | 7.50 | 7.17 | -0.13 | -0.20 | 0.09 | 0.00 | 0.00 | 0.00 | 0.00 | 0.00 | 0.00 | 2.730 | 0.000 | 0.00 | 21.5 |
| 1.6 | 7.81 | 7.61 | 7.27 | -0.14 | -0.20 | 0.09 | 0.00 | 0.00 | 0.00 | 0.00 | 0.00 | 0.00 | 2.750 | 0.000 | 0.00 | 21.8 |
| 1.7 | 7.94 | 7.74 | 7.39 | -0.14 | -0.21 | 0.09 | 0.00 | 0.00 | 0.00 | 0.00 | 0.00 | 0.00 | 2.773 | 0.000 | 0.00 | 22.1 |
| 1.8 | 8.10 | 7.89 | 7.53 | -0.15 | -0.21 | 0.09 | 0.00 | 0.00 | 0.00 | 0.00 | 0.00 | 0.00 | 2.800 | 0.000 | 0.00 | 22.4 |
| 1.9 | 8.28 | 8.07 | 7.70 | -0.15 | -0.21 | 0.10 | 0.00 | 0.00 | 0.00 | 0.00 | 0.00 | 0.00 | 2.831 | 0.000 | 0.00 | 22.8 |
| 2.0 | 8.50 | 8.29 | 7.93 | -0.16 | -0.20 | 0.11 | 0.00 | 0.00 | 0.00 | 0.00 | 0.00 | 0.00 | 2.870 | 0.000 | 0.00 | 23.3 |
| 2.1 | 8.76 | 8.56 | 8.16 | -0.16 | -0.20 | 0.12 | 0.02 | 0.05 | 0.10 | 0.02 | 0.03 | 0.02 | 2.915 | 0.010 | 0.21 | 23.9 |
| 2.2 | 9.10 | 8.86 | 8.42 | -0.20 | -0.22 | 0.09 | 0.09 | 0.12 | 0.19 | 0.05 | 0.06 | 0.07 | 2.965 | 0.022 | 0.49 | 24.6 |
| 2.3 | 9.41 | 9.19 | 8.70 | -0.29 | -0.30 | -0.01 | 0.24 | 0.27 | 0.33 | 0.00 | 0.09 | 0.01 | 3.017 | 0.046 | 1.07 | 25.2 |
| 2.4 | 9.77 | 9.52 | 9.08 | -0.22 | -0.38 | 0.07 | 0.30 | 0.38 | 0.48 | -0.10 | 0.01 | -0.10 | 3.076 | 0.063 | 1.53 | 25.9 |
| 2.5 | 10.37 | 10.06 | 9.50 | -0.17 | -0.34 | 0.13 | 0.52 | 0.60 | 0.96 | -0.01 | -0.08 | -0.07 | 3.160 | 0.110 | 2.78 | 27.0 |
| 2.6 | 10.88 | 10.55 | 9.50 | -0.25 | -0.28 | 0.16 | 1.07 | 1.06 | 1.48 | 0.05 | -0.06 | -0.08 | 3.217 | 0.187 | 4.93 | 27.8 |
| 2.7 | 11.19 | 11.03 | 9.65 | -0.32 | -0.29 | 0.22 | 1.59 | 1.72 | 1.74 | 0.01 | -0.03 | -0.05 | 3.269 | 0.258 | 7.05 | 28.5 |
| 2.8 | 11.75 | 11.22 | 9.77 | -0.35 | -0.31 | 0.23 | 2.14 | 2.60 | 2.26 | 0.07 | -0.06 | 0.03 | 3.322 | 0.351 | 9.95 | 29.3 |
| 2.9 | 12.20 | 11.19 | 9.80 | -0.63 | -0.26 | 0.19 | 3.32 | 3.37 | 2.73 | 0.05 | -0.03 | 0.02 | 3.359 | 0.467 | 13.74 | 30.0 |
| 3.0 | 11.97 | 11.33 | 9.73 | -0.75 | -0.42 | 0.27 | 4.67 | 4.14 | 3.40 | -0.30 | 0.03 | 0.04 | 3.372 | 0.603 | 18.34 | 30.6 |
| 3.1 | 11.25 | 11.02 | 9.24 | -0.63 | -0.42 | 0.23 | 5.60 | 5.74 | 3.87 | -0.58 | -0.23 | 0.19 | 3.329 | 0.762 | 23.93 | 30.9 |
| 3.2 | 10.58 | 9.35 | 8.93 | -0.42 | -0.10 | 0.02 | 6.28 | 6.50 | 3.97 | -0.67 | -0.18 | 0.17 | 3.221 | 0.867 | 28.11 | 30.5 |
| 3.3 | 9.68 | 8.17 | 8.68 | -0.29 | -0.21 | 0.07 | 6.89 | 6.07 | 4.22 | -0.81 | 0.20 | -0.11 | 3.113 | 0.920 | 30.76 | 29.9 |
| 3.4 | 8.53 | 7.89 | 8.37 | 0.00 | -0.52 | 0.34 | 6.99 | 5.42 | 4.26 | -0.77 | 0.12 | 0.00 | 3.018 | 0.920 | 31.71 | 29.0 |
| 3.5 | 7.70 | 7.89 | 8.34 | 0.04 | -0.59 | 0.23 | 6.46 | 5.33 | 4.23 | -0.59 | 0.04 | 0.18 | 2.964 | 0.901 | 31.96 | 28.4 |
| 3.6 | 7.57 | 7.80 | 8.24 | -0.05 | -0.78 | 0.21 | 5.92 | 5.37 | 4.53 | -0.69 | -0.14 | 0.09 | 2.945 | 0.895 | 32.65 | 28.0 |
| 3.7 | 7.60 | 7.46 | 7.92 | 0.21 | -0.66 | 0.29 | 5.76 | 5.39 | 4.50 | -0.89 | -0.48 | 0.18 | 2.909 | 0.897 | 33.63 | 27.7 |
| 3.8 | 7.54 | 7.37 | 8.03 | 0.57 | -0.43 | 0.22 | 5.66 | 4.98 | 4.28 | -0.74 | -0.50 | 0.30 | 2.896 | 0.859 | 33.09 | 27.3 |
| 3.9 | 7.75 | 7.76 | 8.48 | 0.71 | -0.35 | 0.06 | 5.48 | 4.96 | 4.52 | -0.44 | -0.54 | 0.32 | 2.951 | 0.845 | 33.39 | 27.8 |
| 4.0 | 8.05 | 7.86 | 8.54 | 0.71 | -0.10 | -0.02 | 5.79 | 5.22 | 5.20 | -0.10 | -0.51 | 0.20 | 2.994 | 0.902 | 36.58 | 28.6 |
| 4.1 | 8.03 | 8.02 | 8.27 | 0.44 | -0.01 | 0.00 | 6.18 | 5.48 | 5.78 | 0.14 | -0.24 | 0.07 | 3.007 | 0.967 | 40.18 | 29.2 |
| 4.2 | 7.92 | 7.91 | 7.64 | 0.16 | -0.12 | 0.19 | 6.58 | 5.85 | 6.24 | 0.09 | -0.10 | 0.03 | 2.985 | 1.043 | 44.39 | 29.6 |
| 4.3 | 7.68 | 8.01 | 7.00 | 0.07 | -0.18 | 0.20 | 6.82 | 5.99 | 6.08 | -0.15 | 0.08 | 0.22 | 2.950 | 1.067 | 46.52 | 29.5 |
| 4.4 | 7.70 | 8.16 | 6.89 | 0.23 | -0.51 | 0.09 | 7.18 | 6.75 | 5.77 | -0.27 | 0.20 | 0.25 | 2.967 | 1.106 | 49.34 | 30.0 |
| 4.5 | 7.36 | 7.53 | 7.08 | 0.38 | -0.86 | 0.00 | 7.85 | 7.51 | 5.81 | -0.21 | 0.07 | 0.26 | 2.957 | 1.193 | 54.41 | 30.7 |
| 4.6 | 6.59 | 6.74 | 7.00 | 0.41 | -1.11 | -0.16 | 8.31 | 7.66 | 6.25 | -0.09 | -0.37 | 0.06 | 2.900 | 1.277 | 59.54 | 31.1 |
| 4.7 | 5.57 | 6.26 | 6.48 | 0.45 | -0.82 | 0.05 | 8.26 | 7.48 | 6.46 | 0.01 | -0.82 | -0.20 | 2.802 | 1.321 | 62.92 | 30.8 |
| 4.8 | 5.03 | 6.10 | 6.09 | 0.38 | -0.57 | 0.37 | 7.44 | 7.47 | 6.15 | 0.19 | -0.74 | -0.19 | 2.721 | 1.290 | 62.76 | 29.8 |
| 4.9 | 5.36 | 5.75 | 6.27 | 0.21 | -0.63 | 0.60 | 7.09 | 7.67 | 5.81 | 0.22 | -0.78 | 0.08 | 2.718 | 1.261 | 62.65 | 29.4 |
| 5.0 | 5.41 | 5.16 | 6.65 | 0.12 | -0.51 | 0.54 | 7.21 | 7.50 | 5.99 | 0.17 | -0.95 | 0.37 | 2.712 | 1.272 | 64.47 | 29.5 |
| 5.1 | 5.34 | 5.14 | 6.71 | 0.06 | -0.35 | 0.42 | 7.30 | 7.09 | 6.50 | 0.13 | -0.99 | 0.53 | 2.716 | 1.282 | 66.28 | 29.7 |
| 5.2 | 5.21 | 5.25 | 6.41 | 0.03 | -0.28 | 0.31 | 7.40 | 7.17 | 6.89 | 0.03 | -0.99 | 0.57 | 2.713 | 1.318 | 69.47 | 30.0 |
| 5.3 | 5.07 | 5.13 | 6.15 | 0.08 | -0.13 | 0.24 | 7.44 | 7.32 | 7.00 | -0.04 | -1.03 | 0.73 | 2.695 | 1.346 | 72.32 | 30.2 |
| 5.4 | 5.03 | 4.90 | 6.05 | 0.18 | -0.11 | -0.07 | 7.46 | 7.52 | 7.22 | -0.07 | -0.92 | 0.77 | 2.687 | 1.377 | 75.37 | 30.6 |
| 5.5 | 5.05 | 4.41 | 5.77 | 0.28 | -0.17 | -0.15 | 7.73 | 7.38 | 7.56 | 0.00 | -1.06 | 0.57 | 2.663 | 1.419 | 79.11 | 30.9 |
| 5.6 | 4.66 | 4.50 | 5.21 | 0.32 | 0.03 | -0.12 | 8.06 | 6.95 | 7.70 | 0.13 | -1.21 | 0.57 | 2.622 | 1.444 | 81.95 | 30.9 |
| 5.7 | 4.43 | 4.94 | 4.91 | 0.26 | 0.25 | -0.20 | 7.92 | 7.02 | 7.47 | 0.29 | -1.20 | 0.67 | 2.609 | 1.432 | 82.72 | 30.7 |
| 5.8 | 4.42 | 5.11 | 4.83 | 0.10 | 0.42 | -0.48 | 8.30 | 7.63 | 7.41 | 0.33 | -1.14 | 0.63 | 2.638 | 1.475 | 86.71 | 31.6 |
| 5.9 | 3.70 | 4.75 | 4.72 | 0.03 | 0.62 | -0.58 | 8.51 | 8.21 | 7.40 | 0.35 | -1.03 | 0.32 | 2.603 | 1.544 | 92.36 | 32.4 |
| 6.0 | 3.41 | 4.19 | 4.78 | -0.14 | 0.72 | -0.45 | 8.13 | 8.57 | 7.35 | 0.32 | -0.79 | 0.11 | 2.564 | 1.563 | 95.08 | 32.5 |
| 6.1 | 3.46 | 3.53 | 4.93 | -0.20 | 0.69 | -0.24 | 8.16 | 8.51 | 7.63 | 0.23 | -0.60 | 0.06 | 2.549 | 1.589 | 98.22 | 32.8 |
| 6.2 | 3.25 | 3.34 | 4.86 | -0.28 | 0.54 | -0.15 | 8.38 | 8.32 | 8.13 | 0.14 | -0.40 | 0.20 | 2.543 | 1.627 | 102.26 | 33.3 |
| 6.3 | 2.91 | 3.15 | 4.38 | -0.26 | 0.23 | -0.24 | 8.53 | 8.50 | 8.63 | -0.03 | -0.51 | 0.26 | 2.521 | 1.696 | 108.31 | 34.1 |
| 6.4 | 2.41 | 2.60 | 3.79 | -0.17 | 0.33 | -0.24 | 8.58 | 8.63 | 8.71 | -0.08 | -0.90 | 0.17 | 2.455 | 1.759 | 114.09 | 34.7 |
| 6.5 | 2.04 | 2.14 | 3.45 | -0.10 | 0.72 | -0.10 | 8.30 | 8.32 | 8.67 | -0.09 | -0.86 | 0.20 | 2.382 | 1.770 | 116.58 | 34.7 |
| 6.6 | 1.90 | 1.98 | 3.13 | -0.08 | 0.77 | -0.11 | 8.19 | 8.13 | 8.77 | -0.02 | -0.62 | 0.44 | 2.347 | 1.781 | 119.16 | 34.8 |
| 6.7 | 1.72 | 1.82 | 2.75 | -0.18 | 0.70 | -0.35 | 7.99 | 7.93 | 8.78 | -0.12 | -0.58 | 0.49 | 2.301 | 1.789 | 121.50 | 34.8 |
| 6.8 | 1.75 | 1.86 | 2.40 | -0.02 | 0.75 | -0.51 | 8.04 | 7.91 | 8.84 | -0.20 | -0.69 | 0.39 | 2.292 | 1.803 | 124.24 | 34.9 |
| 6.9 | 1.52 | 1.68 | 1.92 | 0.04 | 1.01 | -0.54 | 8.20 | 8.12 | 8.79 | -0.13 | -0.66 | 0.26 | 2.264 | 1.849 | 129.28 | 35.7 |
| 7.0 | 1.17 | 1.27 | 1.64 | 0.08 | 1.15 | -0.58 | 8.29 | 8.21 | 8.61 | -0.08 | -0.42 | 0.23 | 2.218 | 1.887 | 133.86 | 36.4 |
| 7.1 | 0.79 | 0.86 | 1.30 | 0.09 | 1.13 | -0.65 | 8.23 | 8.12 | 8.65 | -0.02 | -0.20 | 0.11 | 2.165 | 1.925 | 138.53 | 37.2 |
| 7.2 | 0.48 | 0.47 | 0.82 | 0.06 | 1.08 | -0.64 | 8.18 | 7.91 | 8.42 | 0.07 | -0.14 | -0.03 | 2.095 | 1.949 | 142.26 | 37.6 |
| 7.3 | 0.08 | 0.32 | 0.61 | -0.07 | 1.14 | -0.54 | 8.09 | 7.58 | 8.03 | 0.11 | 0.05 | -0.16 | 2.030 | 1.946 | 143.98 | 37.7 |
| 7.4 | -0.32 | 0.27 | 0.68 | -0.18 | 0.97 | -0.42 | 7.91 | 7.50 | 7.79 | 0.02 | 0.20 | -0.17 | 1.994 | 1.940 | 145.50 | 37.6 |
| 7.5 | -0.73 | 0.09 | 0.79 | -0.18 | 0.95 | -0.30 | 7.62 | 7.55 | 7.95 | -0.10 | 0.16 | -0.14 | 1.969 | 1.957 | 148.76 | 38.1 |
| 7.6 | -0.96 | -0.28 | 0.41 | -0.13 | 1.02 | -0.29 | 7.14 | 7.46 | 8.39 | -0.16 | 0.30 | 0.02 | 1.922 | 1.993 | 153.53 | 39.0 |
| 7.7 | -0.99 | -0.53 | -0.41 | -0.12 | 0.92 | -0.42 | 6.86 | 7.28 | 8.30 | -0.20 | 0.48 | 0.14 | 1.853 | 2.019 | 157.54 | 39.6 |
| 7.8 | -1.12 | -0.88 | -0.90 | -0.04 | 0.82 | -0.68 | 6.58 | 7.13 | 7.76 | -0.32 | 0.59 | 0.13 | 1.769 | 2.023 | 159.97 | 40.1 |
| 7.9 | -1.14 | -1.17 | -0.90 | 0.11 | 0.66 | -0.90 | 6.30 | 6.70 | 7.27 | -0.29 | 0.68 | -0.13 | 1.699 | 1.989 | 159.28 | 40.0 |
| 8.0 | -1.11 | -1.15 | -0.94 | 0.17 | 0.51 | -0.90 | 6.08 | 6.34 | 7.14 | -0.25 | 0.69 | -0.50 | 1.664 | 1.959 | 158.80 | 39.7 |
| 8.1 | -1.12 | -1.13 | -0.97 | 0.23 | 0.40 | -0.69 | 6.00 | 6.18 | 7.07 | -0.15 | 0.72 | -0.80 | 1.648 | 1.947 | 159.81 | 39.5 |
| 8.2 | -1.21 | -1.22 | -1.31 | 0.19 | 0.23 | -0.38 | 5.84 | 6.10 | 7.15 | -0.12 | 0.74 | -0.97 | 1.619 | 1.966 | 163.38 | 39.9 |
| 8.3 | -1.22 | -1.40 | -1.79 | 0.25 | 0.05 | -0.02 | 5.70 | 5.92 | 6.91 | -0.12 | 0.63 | -0.94 | 1.562 | 1.977 | 166.32 | 40.3 |
| 8.4 | -1.31 | -1.47 | -2.12 | 0.32 | -0.01 | 0.24 | 5.64 | 5.69 | 6.45 | -0.04 | 0.50 | -0.74 | 1.503 | 1.972 | 167.91 | 40.7 |
| 8.5 | -1.43 | -1.57 | -2.23 | 0.32 | -0.02 | 0.28 | 5.45 | 5.55 | 5.94 | 0.09 | 0.36 | -0.48 | 1.443 | 1.956 | 168.54 | 41.0 |
| 8.6 | -1.51 | -1.74 | -2.17 | 0.24 | 0.09 | 0.25 | 5.30 | 5.30 | 5.50 | 0.20 | 0.32 | -0.42 | 1.388 | 1.933 | 168.46 | 41.2 |
| 8.7 | -1.56 | -1.76 | -1.99 | 0.12 | 0.07 | 0.31 | 5.04 | 4.93 | 5.20 | 0.22 | 0.41 | -0.33 | 1.340 | 1.888 | 166.49 | 40.7 |
| 8.8 | -1.49 | -1.62 | -1.85 | 0.06 | -0.05 | 0.31 | 4.91 | 4.71 | 5.13 | 0.20 | 0.43 | -0.20 | 1.330 | 1.850 | 164.97 | 39.8 |
| 8.9 | -1.52 | -1.57 | -1.91 | -0.01 | -0.17 | 0.26 | 4.83 | 4.58 | 5.08 | 0.21 | 0.32 | -0.08 | 1.312 | 1.841 | 166.05 | 39.8 |
| 9.0 | -1.58 | -1.48 | -1.98 | -0.08 | -0.17 | 0.13 | 4.73 | 4.44 | 4.92 | 0.14 | 0.17 | -0.01 | 1.286 | 1.826 | 166.52 | 39.8 |
| 9.1 | -1.64 | -1.40 | -2.04 | -0.09 | -0.10 | 0.04 | 4.57 | 4.39 | 4.77 | 0.08 | 0.05 | -0.05 | 1.262 | 1.813 | 167.21 | 39.9 |
| 9.2 | -1.64 | -1.41 | -2.12 | -0.08 | 0.00 | -0.01 | 4.37 | 4.37 | 4.57 | 0.03 | 0.04 | -0.09 | 1.232 | 1.801 | 167.93 | 40.1 |
| 9.3 | -1.52 | -1.44 | -2.14 | -0.09 | 0.04 | -0.02 | 4.25 | 4.28 | 4.32 | 0.03 | 0.04 | -0.19 | 1.206 | 1.776 | 167.41 | 39.9 |
| 9.4 | -1.48 | -1.41 | -2.08 | -0.10 | 0.10 | 0.04 | 4.26 | 4.23 | 4.12 | -0.07 | 0.02 | -0.23 | 1.196 | 1.757 | 167.38 | 39.6 |
| 9.5 | -1.53 | -1.48 | -2.02 | 0.01 | 0.17 | 0.09 | 4.28 | 4.25 | 3.98 | -0.10 | 0.08 | -0.25 | 1.187 | 1.756 | 169.07 | 39.7 |
| 9.6 | -1.67 | -1.59 | -1.99 | 0.05 | 0.16 | 0.18 | 4.26 | 4.16 | 3.85 | -0.01 | 0.15 | -0.25 | 1.162 | 1.761 | 171.34 | 40.3 |
| 9.7 | -1.84 | -1.69 | -1.96 | -0.02 | 0.14 | 0.27 | 4.12 | 4.05 | 3.73 | 0.01 | 0.17 | -0.16 | 1.126 | 1.760 | 173.00 | 40.9 |
| 9.8 | -1.90 | -1.75 | -1.92 | -0.05 | 0.12 | 0.26 | 3.89 | 3.88 | 3.60 | -0.07 | 0.19 | -0.03 | 1.087 | 1.743 | 173.17 | 41.3 |
| 9.9 | -1.84 | -1.75 | -1.86 | 0.04 | 0.11 | 0.19 | 3.72 | 3.75 | 3.52 | -0.13 | 0.19 | 0.02 | 1.065 | 1.719 | 172.46 | 41.1 |
| 10.0 | -1.81 | -1.79 | -1.86 | 0.13 | 0.11 | 0.13 | 3.68 | 3.64 | 3.47 | -0.06 | 0.23 | 0.05 | 1.051 | 1.711 | 173.43 | 41.2 |
| 10.1 | -1.89 | -1.84 | -1.90 | 0.10 | 0.03 | 0.08 | 3.62 | 3.50 | 3.38 | 0.04 | 0.25 | 0.02 | 1.024 | 1.710 | 175.02 | 41.7 |
| 10.2 | -1.98 | -1.83 | -1.92 | 0.03 | 0.01 | 0.08 | 3.49 | 3.32 | 3.23 | 0.03 | 0.18 | 0.01 | 0.986 | 1.697 | 175.44 | 42.2 |
| 10.3 | -2.03 | -1.75 | -1.84 | 0.05 | 0.02 | 0.06 | 3.31 | 3.22 | 3.10 | 0.03 | 0.19 | 0.01 | 0.959 | 1.672 | 174.52 | 42.2 |
| 10.4 | -2.01 | -1.77 | -1.80 | -0.01 | 0.00 | 0.06 | 3.13 | 3.17 | 3.05 | 0.06 | 0.16 | 0.00 | 0.941 | 1.657 | 174.68 | 42.2 |
| 10.5 | -1.99 | -1.77 | -1.80 | -0.05 | 0.03 | 0.05 | 3.01 | 3.03 | 2.98 | -0.03 | 0.14 | -0.01 | 0.916 | 1.641 | 174.67 | 42.5 |
| 10.6 | -1.97 | -1.73 | -1.78 | 0.03 | 0.05 | 0.07 | 2.85 | 2.97 | 2.91 | -0.09 | 0.17 | -0.01 | 0.897 | 1.622 | 174.27 | 42.5 |
| 10.7 | -1.88 | -1.77 | -1.78 | 0.09 | 0.03 | 0.06 | 2.73 | 2.87 | 2.90 | -0.03 | 0.22 | 0.02 | 0.881 | 1.609 | 174.50 | 42.6 |
| 10.8 | -1.84 | -1.74 | -1.89 | 0.06 | -0.03 | 0.04 | 2.69 | 2.76 | 2.82 | 0.03 | 0.21 | 0.02 | 0.861 | 1.602 | 175.31 | 42.9 |
| 10.9 | -1.85 | -1.73 | -1.92 | 0.01 | -0.04 | 0.03 | 2.62 | 2.68 | 2.67 | 0.01 | 0.18 | 0.02 | 0.835 | 1.591 | 175.76 | 43.4 |
| 11.0 | -1.86 | -1.71 | -1.92 | 0.03 | -0.07 | 0.01 | 2.53 | 2.60 | 2.52 | -0.02 | 0.18 | 0.00 | 0.810 | 1.576 | 175.67 | 43.8 |
| 11.1 | -1.86 | -1.71 | -1.90 | 0.04 | -0.08 | 0.02 | 2.42 | 2.52 | 2.38 | 0.00 | 0.12 | 0.00 | 0.782 | 1.560 | 175.47 | 44.2 |
| 11.2 | -1.83 | -1.69 | -1.83 | 0.04 | -0.04 | 0.01 | 2.30 | 2.44 | 2.25 | -0.01 | 0.10 | 0.00 | 0.759 | 1.535 | 174.30 | 44.3 |
| 11.3 | -1.79 | -1.69 | -1.78 | 0.05 | -0.03 | 0.00 | 2.22 | 2.36 | 2.19 | 0.00 | 0.12 | -0.03 | 0.744 | 1.518 | 173.89 | 44.4 |
| 11.4 | -1.77 | -1.68 | -1.77 | 0.04 | -0.04 | 0.02 | 2.13 | 2.28 | 2.10 | 0.02 | 0.14 | -0.03 | 0.722 | 1.503 | 173.69 | 44.8 |
| 11.5 | -1.73 | -1.68 | -1.73 | 0.04 | -0.06 | 0.03 | 2.04 | 2.20 | 2.00 | -0.01 | 0.13 | -0.03 | 0.701 | 1.484 | 172.96 | 45.0 |
| 11.6 | -1.72 | -1.66 | -1.67 | 0.07 | -0.07 | 0.03 | 1.97 | 2.08 | 1.92 | 0.01 | 0.13 | -0.01 | 0.679 | 1.465 | 172.21 | 45.3 |
| 11.7 | -1.69 | -1.61 | -1.64 | 0.05 | -0.09 | 0.02 | 1.85 | 2.02 | 1.84 | 0.04 | 0.11 | -0.03 | 0.659 | 1.442 | 171.04 | 45.5 |
| 11.8 | -1.62 | -1.60 | -1.59 | 0.03 | -0.10 | 0.05 | 1.75 | 1.94 | 1.75 | 0.02 | 0.09 | -0.03 | 0.639 | 1.418 | 169.59 | 45.6 |
| 11.9 | -1.54 | -1.55 | -1.52 | 0.05 | -0.09 | 0.05 | 1.68 | 1.86 | 1.70 | 0.00 | 0.07 | -0.02 | 0.628 | 1.389 | 167.49 | 45.1 |
| 12.0 | -1.48 | -1.53 | -1.49 | 0.07 | -0.09 | 0.05 | 1.65 | 1.80 | 1.66 | 0.02 | 0.07 | -0.01 | 0.620 | 1.372 | 166.92 | 45.0 |
| 12.5 | -1.29 | -1.39 | -1.30 | -0.03 | -0.05 | 0.02 | 1.46 | 1.52 | 1.41 | 0.06 | 0.00 | 0.02 | 0.569 | 1.285 | 162.86 | 44.7 |
| 13.0 | -1.18 | -1.24 | -1.10 | -0.01 | -0.04 | -0.01 | 1.24 | 1.19 | 1.18 | 0.03 | 0.02 | -0.01 | 0.505 | 1.194 | 157.32 | 45.3 |
| 13.5 | -1.04 | -1.02 | -0.94 | -0.02 | -0.02 | 0.00 | 1.02 | 0.97 | 1.03 | -0.02 | 0.02 | -0.01 | 0.458 | 1.100 | 150.56 | 45.1 |
| 14.0 | -0.87 | -0.85 | -0.79 | -0.01 | 0.00 | 0.00 | 0.83 | 0.85 | 0.90 | 0.00 | 0.02 | 0.02 | 0.426 | 1.010 | 143.32 | 44.2 |
| 14.5 | -0.69 | -0.65 | -0.65 | 0.01 | -0.02 | 0.00 | 0.72 | 0.74 | 0.79 | 0.01 | 0.03 | 0.00 | 0.411 | 0.912 | 134.04 | 41.7 |
| 15.0 | -0.53 | -0.49 | -0.49 | 0.01 | -0.02 | 0.00 | 0.66 | 0.69 | 0.71 | 0.00 | 0.00 | 0.00 | 0.418 | 0.823 | 125.05 | 37.8 |
| 15.5 | -0.43 | -0.42 | -0.43 | 0.00 | -0.02 | 0.01 | 0.61 | 0.65 | 0.67 | -0.01 | 0.02 | -0.01 | 0.415 | 0.775 | 121.74 | 36.3 |
| 16.0 | -0.32 | -0.32 | -0.33 | 0.00 | -0.03 | 0.01 | 0.56 | 0.57 | 0.59 | 0.00 | 0.01 | -0.01 | 0.411 | 0.701 | 113.73 | 33.8 |
| 16.5 | -0.25 | -0.23 | -0.25 | 0.02 | 0.00 | 0.01 | 0.54 | 0.58 | 0.56 | 0.01 | -0.01 | 0.00 | 0.428 | 0.653 | 109.28 | 30.6 |
| 17.0 | -0.19 | -0.20 | -0.20 | 0.01 | -0.01 | 0.01 | 0.50 | 0.51 | 0.50 | 0.01 | 0.00 | 0.01 | 0.415 | 0.608 | 104.68 | 30.0 |
| 17.5 | -0.13 | -0.13 | -0.12 | 0.00 | -0.01 | 0.01 | 0.45 | 0.46 | 0.45 | 0.01 | 0.00 | 0.00 | 0.416 | 0.547 | 96.96 | 27.8 |
| 18.0 | -0.07 | -0.07 | -0.06 | 0.01 | -0.01 | 0.01 | 0.41 | 0.42 | 0.43 | -0.01 | -0.01 | 0.00 | 0.422 | 0.496 | 90.49 | 25.6 |
| 18.5 | -0.01 | -0.01 | -0.01 | 0.01 | 0.00 | 0.00 | 0.38 | 0.40 | 0.39 | 0.00 | 0.00 | 0.01 | 0.438 | 0.447 | 83.88 | 22.8 |
| 19.0 | 0.04 | 0.03 | 0.04 | 0.01 | 0.00 | 0.00 | 0.38 | 0.37 | 0.37 | 0.01 | 0.00 | 0.01 | 0.453 | 0.410 | 78.98 | 20.5 |
| 19.5 | 0.08 | 0.07 | 0.09 | 0.00 | 0.00 | 0.00 | 0.34 | 0.34 | 0.33 | 0.01 | -0.01 | 0.00 | 0.462 | 0.366 | 72.30 | 18.6 |
| 20.0 | 0.11 | 0.11 | 0.13 | 0.01 | 0.00 | 0.00 | 0.30 | 0.31 | 0.33 | 0.01 | -0.01 | 0.00 | 0.475 | 0.329 | 66.78 | 16.8 |
| 20.5 | 0.16 | 0.16 | 0.17 | 0.00 | 0.00 | 0.00 | 0.28 | 0.29 | 0.30 | 0.01 | 0.00 | 0.00 | 0.496 | 0.292 | 60.58 | 14.6 |
| 21.0 | 0.19 | 0.20 | 0.20 | 0.00 | 0.00 | 0.00 | 0.26 | 0.27 | 0.28 | 0.01 | 0.00 | 0.00 | 0.515 | 0.264 | 56.10 | 12.9 |
| 21.5 | 0.22 | 0.22 | 0.23 | 0.00 | 0.00 | 0.00 | 0.25 | 0.25 | 0.27 | 0.00 | 0.00 | 0.00 | 0.532 | 0.241 | 52.44 | 11.5 |
| 22.0 | 0.25 | 0.26 | 0.25 | 0.00 | 0.00 | 0.00 | 0.23 | 0.23 | 0.24 | 0.01 | 0.00 | 0.00 | 0.547 | 0.216 | 48.20 | 10.3 |
| 22.5 | 0.28 | 0.28 | 0.28 | 0.00 | 0.00 | 0.00 | 0.21 | 0.22 | 0.23 | 0.00 | 0.00 | 0.00 | 0.566 | 0.196 | 44.59 | 9.1 |
| 23.0 | 0.31 | 0.31 | 0.31 | 0.00 | 0.00 | 0.00 | 0.20 | 0.20 | 0.21 | 0.00 | 0.00 | 0.00 | 0.582 | 0.176 | 40.93 | 8.1 |

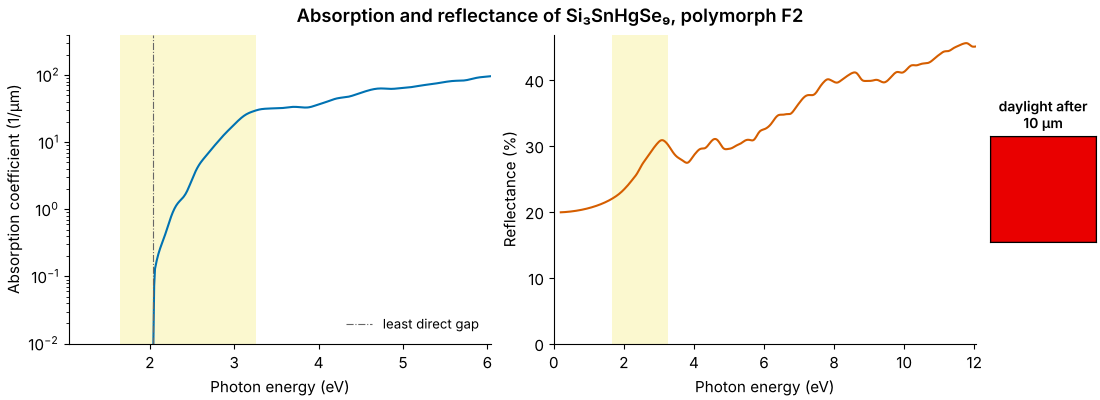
The absorption coefficient of the mean permittivity (left), and the reflectance face on as a mean over polarisations, smoothed by 0.05 eV (middle), moved up by 0.53 eV to HSE06's gap. Yellow marks the visible range. The square is the colour of daylight after 10 µm of the crystal, with no loss to reflection.

Daylight that has passed 10 µm of the crystal has the CIELAB coordinates L* 46, a* 83, b* 79, which is red. With no shift it has L* 0, a* 0, b* 0, which is black. Daylight and the eye are the CIE's standards, D65 and the observer of 1931.

These are the most prominent peaks of the mean ε₂ between bands below 12 eV, after smoothing by 0.1 eV. The shares are those of the transitions within 0.25 eV of each, by the shells on which they start and end.

| Energy (eV) | ε₂ | Largest shares |
| --- | --- | --- |
| 6.38 | 8.53 | Se p → Se p 31%, Se p → Si p 14% and Se p → Se d 9% |

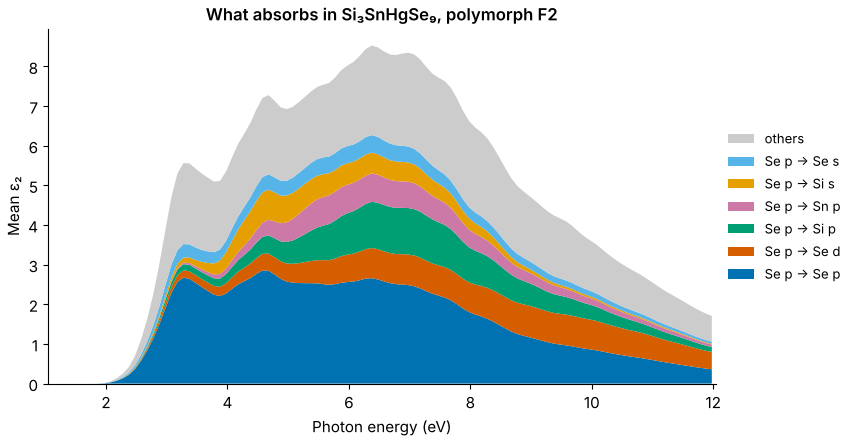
The mean ε₂, moved up by 0.53 eV to HSE06's gap, smoothed by 0.1 eV and split by the shells on which its transitions start and end. The shares are those at the coarser mesh's points, by the states' weights in the atoms' spheres.

#### Energy loss and films

A fast electron loses energy in proportion to −Im(1/ε), which peaks at a plasmon, where ε₁ passes through zero. A peak at which ε₁ stays far from zero comes from transitions between bands, and the main plasmon can lie above the range shown. Local fields, which are left out, move such peaks, and transitions above 30 eV count here only by their static part.

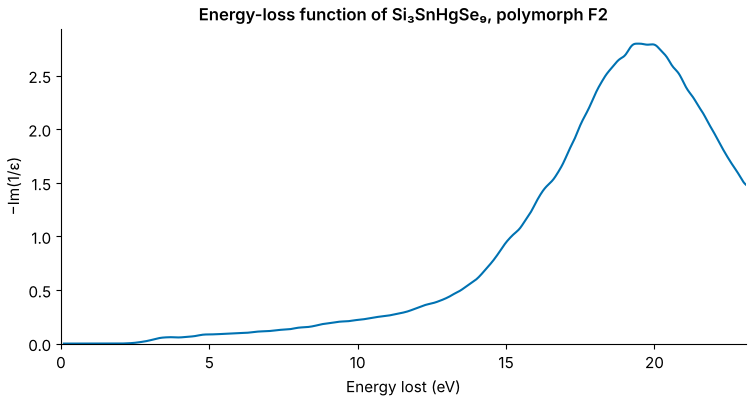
The loss function of the mean permittivity, as fast electrons would see it at small angles, moved up by 0.53 eV to HSE06's gap, smoothed by 0.1 eV.

| Peak (eV) | −Im(1/ε) | ε₁ there | ε₂ there |
| --- | --- | --- | --- |
| 19.44 | 2.80 | 0.08 | 0.34 |

A free-standing film of thickness d passes the share |(1 − r²) e^(iδ) / (1 − r² e^(2iδ))|² of the light, with r = (√ε − 1)/(√ε + 1) and δ = 2π √ε d/λ. The table gives it in %, for the mean permittivity.

| Wavelength (nm) | 50 nm | 200 nm | 1000 nm |
| --- | --- | --- | --- |
| 193 | 0.2 | 0.0 | 0.0 |
| 248 | 2.4 | 0.0 | 0.0 |
| 355 | 12.5 | 0.1 | 0.0 |
| 405 | 19.3 | 0.6 | 0.0 |
| 486 | 34.1 | 20.6 | 1.1 |
| 589 | 37.4 | 92.6 | 64.3 |
| 656 | 40.6 | 53.0 | 43.2 |
| 1064 | 59.9 | 99.9 | 98.6 |
| 1550 | 75.0 | 52.5 | 46.0 |
| 2500 | 88.4 | 46.0 | 89.9 |

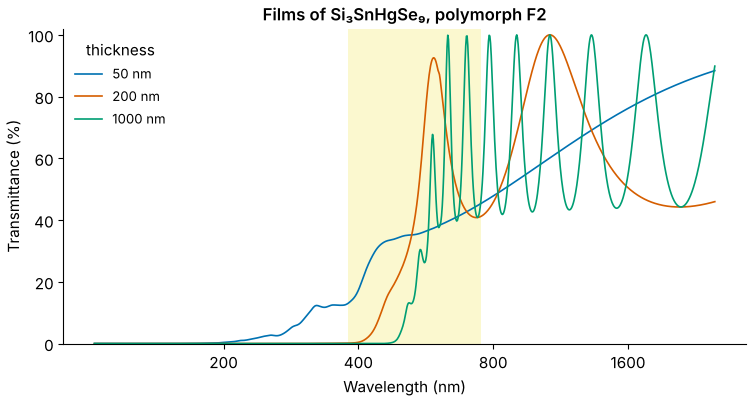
The transmittance of free-standing films of fine grains, with their interference fringes, moved up by 0.53 eV to HSE06's gap. Yellow marks the visible range.

#### Refractive index

Under the gap the principal indices are the roots of the tensor's eigenvalues, and the birefringence is the greatest less the least. The lattice's part, which lowers the index in the infrared, is left out.

| Wavelength (nm) | Least | Middle | Greatest | Mean | Birefringence |
| --- | --- | --- | --- | --- | --- |
| 656 | 2.759 | 2.823 | 2.901 | 2.828 | 0.142 |
| 1064 | 2.614 | 2.674 | 2.743 | 2.677 | 0.129 |
| 1550 | 2.579 | 2.637 | 2.703 | 2.640 | 0.124 |
| 2500 | 2.562 | 2.618 | 2.683 | 2.621 | 0.121 |
| 5000 | 2.554 | 2.609 | 2.674 | 2.612 | 0.120 |

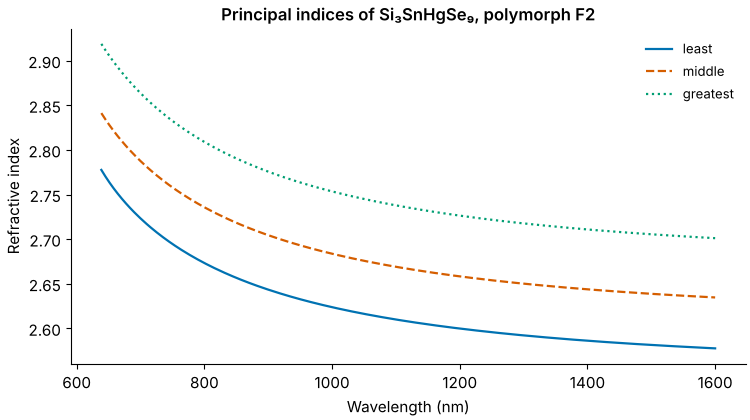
The three principal refractive indices where the crystal doesn't absorb by direct transitions, moved up by 0.53 eV to HSE06's gap. The lattice's part is left out.

Up to 1.53 eV the mean permittivity fits Sellmeier's form n² = 3.6962 + 3.1150 λ²/(λ² − 0.11668), with λ in µm, and misses by 2.2e-04 as a root mean square. From it come the group index, n − λ dn/dλ, and the dispersion of the group velocity, λ³/(2πc²) d²n/dλ². The lattice's part, which turns the dispersion negative in the infrared, is left out.

| Wavelength (nm) | Index | Group index | Dispersion (fs²/mm) |
| --- | --- | --- | --- |
| 1064 | 2.678 | 2.827 | 956 |
| 1550 | 2.640 | 2.703 | 553 |
| 2500 | 2.621 | 2.644 | 313 |

#### As a solar absorber

A film of thickness d with a mirror behind it absorbs the share 1 − exp(−2αd) of each energy in the standard spectrum AM1.5G (ASTM G173, 1000 W/m²), which gives its short-circuit current J. Its dark current is taken as the emission of a perfect absorber with its gap of 2.0309 eV, without spin–orbit coupling, at 300 K: J₀ = 2πq (kT)³ (x² + 2x + 2) exp(−x)/(h³c²) = 1.32e-28 mA/cm², with q the electron's charge and x the gap over kT. So a weak edge lowers the current, and isn't allowed to raise the open-circuit voltage, V = kT ln(J/J₀ + 1)/q. The efficiency is the greatest power on the diode's curve, J × V × the fill factor, over the sunlight's. All the sunlight above the gap would give 13.9 mA/cm² and 22.2%, which is Shockley and Queisser's limit. Defects, reflection and transport are left out.

| Thickness (nm) | J (mA/cm²) | Share of the light above the gap (%) | V (V) | Fill factor | Efficiency (%) |
| --- | --- | --- | --- | --- | --- |
| 50 | 4.60 | 33 | 1.699 | 0.922 | 7.2 |
| 100 | 6.22 | 45 | 1.707 | 0.922 | 9.8 |
| 200 | 7.84 | 56 | 1.713 | 0.923 | 12.4 |
| 500 | 9.89 | 71 | 1.719 | 0.923 | 15.7 |
| 1000 | 11.27 | 81 | 1.722 | 0.923 | 17.9 |
| 2000 | 12.34 | 89 | 1.725 | 0.923 | 19.6 |
| 5000 | 13.22 | 95 | 1.726 | 0.923 | 21.1 |

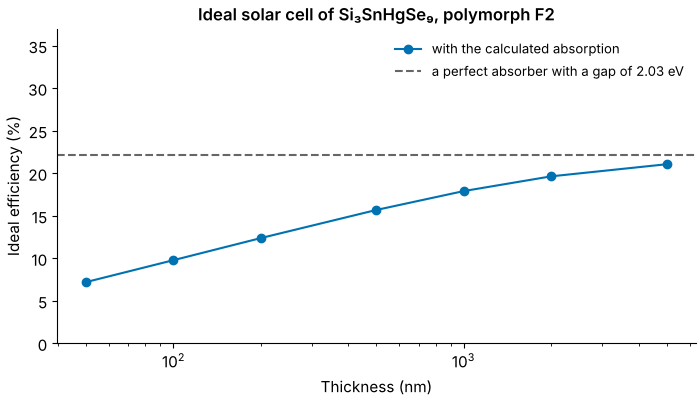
An ideal solar cell's efficiency against the film's thickness, with two passes of the light and a perfect absorber's dark current.

#### Error bars

Each value was found again from the coarser mesh's spectrum, and with the gap raised by its own error bar. Its error bar is the root of the sum of the two changes' squares. That covers the sampling of the Brillouin zone alone. The last column has each value with r²SCAN+rVV10's own gap, and so shows how much it hangs on the functional. Neither covers excitons, local fields or the lattice's motion.

|  | Finer mesh | Coarser mesh | Gap raised by its error bar | ± | With no shift |
| --- | --- | --- | --- | --- | --- |
| Mean electronic permittivity after the shift | 6.811 | 6.815 | 6.800 | 0.011 | 7.457 |
| Least principal permittivity | 6.507 | 6.532 | 6.498 | 0.026 | 7.104 |
| Greatest principal permittivity | 7.133 | 7.133 | 7.121 | 0.011 | 7.831 |
| Mean index at 1064 nm | 2.6770 | 2.6782 | 2.6745 | 0.0028 | 2.8371 |
| Birefringence at 1064 nm without local fields | 0.1285 | 0.1224 | 0.1283 | 0.0062 | 0.1448 |
| Energy at which absorption first reaches 1 per µm (eV) | 2.288 | 2.255 | 2.297 | 0.034 | 1.823 |
| Absorption 0.5 eV above the least direct gap (1/µm) | 3.67 | 3.27 | 3.68 | 0.40 | 2.87 |
| Absorption 1 eV above the least direct gap (1/µm) | 20.62 | 19.74 | 20.69 | 0.88 | 16.87 |
| Ideal solar efficiency of a 500 nm film (%) | 15.69 | 16.47 | 15.55 | 0.80 | 22.98 |
| Ideal solar efficiency of a 2 µm film (%) | 19.64 | 19.52 | 19.51 | 0.18 | 28.31 |
| Solar limit of a perfect absorber with the same gap (%) | 22.17 | 22.17 | 21.95 | 0.21 | 32.03 |
| Reflectance at 589 nm (%) | 23.94 | 24.09 | 23.87 | 0.16 | 28.45 |

The error bar of HSE06's gaps is the 0.0097 eV between its two meshes, and covers the mesh alone.

#### Limits

The shift rests on HSE06. Another hybrid can give another gap, which the error bars don't cover.

Local fields differ between the axes, so they can change the birefringence by far more than its error bar here. A self-consistent response to a field includes them, and this spectrum doesn't.

Gaussians at a few k-points give the absorption just above the edge as separate bumps, and what they spill under the least direct gap is cut from ε₂ but kept in ε₁. So the onset and any thin film's efficiency are rough.



Further known sources of error: the limited number of empty bands.

## Carrier masses of Si3SnHgSe9 (F2)

The bands are VASP's, in r²SCAN, with a Hubbard U where the polymorph has one.

The values are those of one ordering, F2-1, which stands for 92% of the polymorph at 300 K. The other orderings are left out, and so is the scattering by disorder.

### The bands

The cell, in Å, is the one relaxed in r²SCAN+rVV10, with 28 atoms. Tensors below are in its Cartesian frame, directions in square brackets are the nearest short multiples of its vectors, within 8°, and k-points are fractions of its reciprocal vectors.

```
    6.7008     0.0037     0.0251
    3.3425     5.8576    -0.0004
    3.3969    -0.4038    19.3588
```

The density was found in r²SCAN without spin–orbit coupling, in VASP, with plane waves to 500 eV on a 5×5×2 mesh. rVV10, which serves the forces, is left out.

VASP printed these iterations, with the energy, its change and the residuals:

```
       N       E                     dE             d eps       ncg     rms          rms(c)
DAV:   1    -0.470508896885E+03   -0.47051E+03   -0.45691E+00 10200   0.112E+01    0.406E+00
DAV:   2    -0.470432407011E+03    0.76490E-01   -0.43746E-01 12624   0.523E+00    0.295E+00
DAV:   3    -0.470430324977E+03    0.20820E-02   -0.15452E-01 11936   0.170E+00    0.119E+00
DAV:   4    -0.470431615352E+03   -0.12904E-02   -0.17377E-02 12240   0.884E-01    0.281E-01
DAV:   5    -0.470431679481E+03   -0.64129E-04   -0.24726E-03 11048   0.212E-01    0.108E-01
DAV:   6    -0.470431501342E+03    0.17814E-03   -0.14225E-04  6448   0.147E-01    0.475E-02
DAV:   7    -0.470431503071E+03   -0.17282E-05   -0.61935E-05  5088   0.139E-01    0.190E-02
DAV:   8    -0.470431479044E+03    0.24027E-04   -0.52244E-05  4944   0.128E-01    0.752E-03
DAV:   9    -0.470431476151E+03    0.28929E-05   -0.38352E-05  4864   0.133E-01
   1 F= -.47043148E+03 E0= -.47043148E+03  d E =-.210792E-73
```

Transport needs the bands' slopes within a few kT of each edge, which a uniform mesh smooths over where a valley is narrow. So the levels were found on an 8×8×2 mesh, and its spacing was then halved, up to three times, wherever a band bends sharply near an edge. That gave 329 distinct k-points, 68 of them on the uniform mesh. 16 valence and 6 conduction bands come within 1.2 eV of the edges, and BoltzTraP2 fitted each by a Fourier series that reaches 173 Å in real space. The density, the levels and the fit took 7266 s on 16 CPUs (AMD EPYC).

These are the levels in eV that VASP returned at the 160 k-points that come nearest to either edge, with the nearest first. V1 is the highest valence level and C1 the lowest conduction level.

| k | V3 | V2 | V1 | C1 | C2 | C3 |
| --- | --- | --- | --- | --- | --- | --- |
| (0, 0, 0) | 2.0616 | 2.2460 | 2.2545 | 3.7860 | 4.2422 | 4.4476 |
| (0, 0.062, −0.25) | 2.0051 | 2.1780 | 2.2723 | 3.8685 | 4.2452 | 4.5107 |
| (0, 0.031, −0.125) | 2.0434 | 2.2163 | 2.2712 | 3.8093 | 4.2405 | 4.4661 |
| (0.031, 0.031, −0.125) | 2.0555 | 2.2108 | 2.2707 | 3.8101 | 4.2405 | 4.4664 |
| (0, 0, 0.125) | 2.0584 | 2.2426 | 2.2542 | 3.7936 | 4.2334 | 4.4531 |
| (0, 0.031, −0.25) | 2.0355 | 2.2109 | 2.2695 | 3.8272 | 4.2195 | 4.4790 |
| (0.031, 0.031, −0.25) | 2.0486 | 2.2063 | 2.2684 | 3.8280 | 4.2203 | 4.4794 |
| (0, 0.062, 0) | 2.0210 | 2.1865 | 2.2680 | 3.8463 | 4.2775 | 4.4883 |
| (0.062, 0.062, −0.25) | 2.0395 | 2.1588 | 2.2680 | 3.8703 | 4.2464 | 4.5082 |
| (0, 0.031, 0) | 2.0510 | 2.2198 | 2.2678 | 3.8019 | 4.2517 | 4.4582 |
| (0.031, 0.031, 0) | 2.0586 | 2.2137 | 2.2677 | 3.8025 | 4.2508 | 4.4572 |
| (0.031, −0.031, 0.125) | 2.0143 | 2.2181 | 2.2669 | 3.8384 | 4.2572 | 4.4904 |
| (0.062, 0.031, −0.125) | 2.0451 | 2.2033 | 2.2660 | 3.8404 | 4.2576 | 4.4907 |
| (0.062, 0.062, 0) | 2.0491 | 2.1632 | 2.2659 | 3.8482 | 4.2745 | 4.4845 |
| (0.031, −0.031, 0.25) | 2.0061 | 2.2120 | 2.2659 | 3.8544 | 4.2378 | 4.5013 |
| (0, 0.031, −0.375) | 2.0320 | 2.2074 | 2.2639 | 3.8457 | 4.2008 | 4.4890 |
| (0.062, 0.031, 0) | 2.0437 | 2.2062 | 2.2635 | 3.8336 | 4.2654 | 4.4818 |
| (0.062, 0.031, −0.25) | 2.0399 | 2.1996 | 2.2632 | 3.8562 | 4.2403 | 4.5022 |
| (0.031, −0.031, 0) | 2.0254 | 2.2222 | 2.2631 | 3.8322 | 4.2678 | 4.4849 |
| (0.031, 0.031, −0.375) | 2.0418 | 2.2037 | 2.2623 | 3.8462 | 4.2017 | 4.4884 |
| (0.031, 0, 0) | 2.0504 | 2.2435 | 2.2533 | 3.8023 | 4.2505 | 4.4609 |
| (0, 0.031, 0.125) | 2.0534 | 2.2193 | 2.2610 | 3.8089 | 4.2456 | 4.4611 |
| (0.031, 0.031, 0.125) | 2.0554 | 2.2133 | 2.2609 | 3.8091 | 4.2442 | 4.4586 |
| (0.031, −0.031, 0.375) | 2.0061 | 2.2080 | 2.2609 | 3.8711 | 4.2207 | 4.5111 |
| (0, 0.062, 0.5) | 2.0131 | 2.1725 | 2.2573 | 3.8905 | 4.2251 | 4.5203 |
| (0, 0.031, 0.5) | 2.0345 | 2.2078 | 2.2573 | 3.8534 | 4.1948 | 4.4914 |
| (0.062, 0.031, 0.125) | 2.0354 | 2.2064 | 2.2571 | 3.8396 | 4.2584 | 4.4816 |
| (0.094, 0.031, −0.125) | 2.0174 | 2.1935 | 2.2571 | 3.8942 | 4.2872 | 4.5349 |
| (0.062, −0.031, 0.125) | 1.9799 | 2.2146 | 2.2570 | 3.8922 | 4.2860 | 4.5356 |
| (0.062, −0.031, 0.25) | 1.9724 | 2.2082 | 2.2570 | 3.9049 | 4.2696 | 4.5433 |
| (0.062, 0.031, −0.375) | 2.0311 | 2.1979 | 2.2568 | 3.8724 | 4.2233 | 4.5089 |
| (0.062, −0.062, 0.25) | 1.9472 | 2.1754 | 2.2567 | 3.9590 | 4.3034 | 4.5911 |
| (0.031, −0.031, −0.125) | 2.0317 | 2.2219 | 2.2564 | 3.8388 | 4.2626 | 4.4892 |
| (0.031, 0.031, 0.5) | 2.0385 | 2.2043 | 2.2557 | 3.8537 | 4.1950 | 4.4889 |
| (0.094, 0.031, 0) | 2.0127 | 2.1967 | 2.2553 | 3.8891 | 4.2916 | 4.5271 |
| (0.031, 0, 0.125) | 2.0421 | 2.2410 | 2.2523 | 3.8091 | 4.2414 | 4.4647 |
| (0, 0.031, 0.25) | 2.0492 | 2.2156 | 2.2549 | 3.8265 | 4.2262 | 4.4725 |
| (0.031, 0.031, 0.25) | 2.0476 | 2.2105 | 2.2545 | 3.8266 | 4.2249 | 4.4688 |
| (0.031, −0.031, 0.5) | 2.0130 | 2.2082 | 2.2545 | 3.8782 | 4.2157 | 4.5150 |
| (0.031, 0, −0.125) | 2.0522 | 2.2397 | 2.2535 | 3.8096 | 4.2428 | 4.4674 |
| (0.094, 0.031, −0.25) | 2.0141 | 2.1902 | 2.2538 | 3.9067 | 4.2741 | 4.5436 |
| (0, 0.031, 0.375) | 2.0413 | 2.2112 | 2.2534 | 3.8450 | 4.2053 | 4.4848 |
| (0.062, 0.062, 0.5) | 2.0297 | 2.1551 | 2.2528 | 3.8918 | 4.2259 | 4.5110 |
| (0.062, −0.031, 0) | 1.9915 | 2.2189 | 2.2527 | 3.8874 | 4.2951 | 4.5333 |
| (0.062, −0.031, 0.375) | 1.9740 | 2.2037 | 2.2526 | 3.9183 | 4.2556 | 4.5516 |
| (0.031, 0.031, 0.375) | 2.0405 | 2.2071 | 2.2523 | 3.8452 | 4.2046 | 4.4810 |
| (0, 0.062, 0.25) | 2.0285 | 2.1803 | 2.2519 | 3.8671 | 4.2568 | 4.4995 |
| (0, 0, 0.25) | 2.0509 | 2.2370 | 2.2517 | 3.8122 | 4.2127 | 4.4654 |
| (0.031, −0.031, −0.25) | 2.0303 | 2.2176 | 2.2510 | 3.8547 | 4.2451 | 4.5004 |
| (0.031, 0, −0.25) | 2.0473 | 2.2344 | 2.2507 | 3.8273 | 4.2236 | 4.4796 |
| (0.062, 0.031, 0.25) | 2.0249 | 2.2045 | 2.2506 | 3.8553 | 4.2408 | 4.4894 |
| (0.062, −0.062, 0) | 1.9614 | 2.1851 | 2.2504 | 3.9460 | 4.3259 | 4.5820 |
| (0.062, 0.031, 0.5) | 2.0231 | 2.1991 | 2.2504 | 3.8792 | 4.2161 | 4.5077 |
| (0.031, −0.031, −0.375) | 2.0226 | 2.2121 | 2.2503 | 3.8711 | 4.2258 | 4.5109 |
| (0.031, 0, 0.25) | 2.0327 | 2.2353 | 2.2501 | 3.8266 | 4.2214 | 4.4755 |
| (0.062, 0.062, 0.25) | 2.0388 | 2.1585 | 2.2499 | 3.8685 | 4.2535 | 4.4893 |
| (0.094, 0.031, 0.125) | 2.0015 | 2.1977 | 2.2496 | 3.8944 | 4.2843 | 4.5254 |
| (0.062, 0, −0.125) | 2.0272 | 2.2316 | 2.2493 | 3.8539 | 4.2674 | 4.5053 |
| (0.062, 0, 0) | 2.0218 | 2.2359 | 2.2489 | 3.8476 | 4.2730 | 4.4985 |
| (0.125, 0.062, 0) | 1.9996 | 2.1445 | 2.2487 | 3.9490 | 4.3190 | 4.5663 |
| (0.125, 0.062, −0.25) | 1.9998 | 2.1398 | 2.2480 | 3.9617 | 4.3072 | 4.5805 |
| (0.062, 0.031, 0.375) | 2.0201 | 2.2018 | 2.2478 | 3.8719 | 4.2233 | 4.4999 |
| (0, 0, 0.375) | 2.0440 | 2.2340 | 2.2475 | 3.8317 | 4.1924 | 4.4767 |
| (0.094, 0.031, −0.375) | 2.0053 | 2.1891 | 2.2474 | 3.9198 | 4.2598 | 4.5476 |
| (0.062, 0, 0.125) | 2.0103 | 2.2348 | 2.2472 | 3.8533 | 4.2643 | 4.5001 |
| (0.062, −0.031, 0.5) | 1.9823 | 2.2036 | 2.2464 | 3.9241 | 4.2521 | 4.5566 |
| (0.062, −0.031, −0.125) | 1.9991 | 2.2184 | 2.2464 | 3.8930 | 4.2912 | 4.5386 |
| (0.031, 0, 0.375) | 2.0286 | 2.2319 | 2.2462 | 3.8452 | 4.2023 | 4.4864 |
| (0.062, 0, −0.25) | 2.0246 | 2.2268 | 2.2461 | 3.8688 | 4.2515 | 4.5158 |
| (0.031, 0, −0.375) | 2.0389 | 2.2318 | 2.2461 | 3.8455 | 4.2040 | 4.4896 |
| (0.062, 0, 0.25) | 2.0005 | 2.2294 | 2.2451 | 3.8682 | 4.2468 | 4.5080 |
| (0, 0, 0.5) | 2.0413 | 2.2336 | 2.2450 | 3.8401 | 4.1838 | 4.4811 |
| (0.062, −0.062, 0.5) | 1.9546 | 2.1695 | 2.2444 | 3.9737 | 4.2892 | 4.6030 |
| (0.031, 0, 0.5) | 2.0314 | 2.2314 | 2.2438 | 3.8533 | 4.1951 | 4.4921 |
| (0.094, 0.031, 0.25) | 1.9909 | 2.1964 | 2.2433 | 3.9074 | 4.2695 | 4.5303 |
| (0.062, −0.031, −0.375) | 1.9922 | 2.2077 | 2.2419 | 3.9186 | 4.2610 | 4.5555 |
| (0.062, −0.031, −0.25) | 1.9990 | 2.2136 | 2.2419 | 3.9057 | 4.2770 | 4.5482 |
| (0.094, 0.031, 0.5) | 1.9951 | 2.1908 | 2.2417 | 3.9258 | 4.2522 | 4.5451 |
| (0.062, 0, 0.375) | 1.9995 | 2.2256 | 2.2416 | 3.8839 | 4.2308 | 4.5173 |
| (0.062, 0, −0.375) | 2.0162 | 2.2246 | 2.2413 | 3.8841 | 4.2343 | 4.5231 |
| (0.312, −0.312, 0) | 1.9733 | 2.0203 | 2.0739 | 3.8232 | 4.1673 | 4.3494 |
| (0.094, 0.031, 0.375) | 1.9887 | 2.1937 | 2.2400 | 3.9206 | 4.2561 | 4.5382 |
| (0.094, 0, −0.125) | 1.9921 | 2.2187 | 2.2399 | 3.9182 | 4.3013 | 4.5604 |
| (0.094, 0, 0) | 1.9853 | 2.2233 | 2.2398 | 3.9135 | 4.3043 | 4.5539 |
| (0, 0.125, −0.25) | 1.9353 | 2.1131 | 2.2394 | 3.9975 | 4.3261 | 4.6080 |
| (0.062, 0, 0.5) | 2.0063 | 2.2246 | 2.2392 | 3.8906 | 4.2257 | 4.5234 |
| (0.312, −0.375, 0) | 1.9613 | 2.0255 | 2.0564 | 3.8255 | 4.1664 | 4.3563 |
| (0.094, 0, 0.125) | 1.9737 | 2.2235 | 2.2379 | 3.9182 | 4.2963 | 4.5530 |
| (0.062, −0.062, −0.25) | 1.9678 | 2.1791 | 2.2374 | 3.9601 | 4.3110 | 4.5952 |
| (0.094, 0, −0.25) | 1.9912 | 2.2142 | 2.2364 | 3.9294 | 4.2896 | 4.5682 |
| (0.375, −0.312, 0) | 1.9840 | 2.0241 | 2.0452 | 3.8279 | 4.1702 | 4.3273 |
| (0.094, 0, 0.25) | 1.9654 | 2.2188 | 2.2358 | 3.9298 | 4.2820 | 4.5577 |
| (0.125, 0.062, 0.25) | 1.9775 | 2.1445 | 2.2352 | 3.9648 | 4.3002 | 4.5647 |
| (0.062, 0.125, −0.25) | 1.9638 | 2.1062 | 2.2351 | 3.9621 | 4.3024 | 4.5663 |
| (0.125, 0.062, 0.5) | 1.9801 | 2.1401 | 2.2347 | 3.9780 | 4.2886 | 4.5776 |
| (0, 0.125, 0) | 1.9449 | 2.1205 | 2.2331 | 3.9851 | 4.3517 | 4.5875 |
| (0.094, 0, 0.375) | 1.9662 | 2.2145 | 2.2326 | 3.9416 | 4.2701 | 4.5647 |
| (0.312, −0.312, 0.25) | 1.9701 | 2.0092 | 2.0814 | 3.8322 | 4.1634 | 4.3672 |
| (0.094, 0, −0.375) | 1.9839 | 2.2125 | 2.2316 | 3.9410 | 4.2758 | 4.5722 |
| (0.312, −0.375, 0.25) | 1.9589 | 2.0120 | 2.0690 | 3.8330 | 4.1600 | 4.3755 |
| (0.094, 0, 0.5) | 1.9741 | 2.2128 | 2.2300 | 3.9463 | 4.2676 | 4.5705 |
| (0.375, −0.312, 0.25) | 1.9756 | 2.0199 | 2.0523 | 3.8344 | 4.1618 | 4.3483 |
| (0.062, 0.125, 0) | 1.9737 | 2.1128 | 2.2295 | 3.9457 | 4.3308 | 4.5393 |
| (0.062, −0.125, 0.25) | 1.9152 | 2.0904 | 2.2295 | 4.0868 | 4.3705 | 4.7002 |
| (0.125, 0, 0) | 1.9471 | 2.2063 | 2.2256 | 3.9903 | 4.3374 | 4.6176 |
| (0.125, 0.125, −0.25) | 1.9907 | 2.0578 | 2.2248 | 4.0012 | 4.3285 | 4.5914 |
| (0.062, −0.125, 0) | 1.9198 | 2.0970 | 2.2224 | 4.0826 | 4.3838 | 4.6946 |
| (0.125, 0, 0.25) | 1.9315 | 2.2037 | 2.2219 | 4.0026 | 4.3189 | 4.6161 |
| (0.125, −0.062, 0.25) | 1.9004 | 2.1520 | 2.2217 | 4.0921 | 4.3642 | 4.7045 |
| (0.125, 0.125, 0) | 2.0007 | 2.0595 | 2.2214 | 3.9895 | 4.3447 | 4.5720 |
| (0, 0.125, 0.5) | 1.9425 | 2.1074 | 2.2212 | 4.0079 | 4.3150 | 4.6139 |
| (0.125, 0, −0.25) | 1.9536 | 2.1973 | 2.2211 | 4.0004 | 4.3295 | 4.6288 |
| (0.25, −0.375, 0) | 1.9353 | 1.9996 | 2.0959 | 3.8435 | 4.1756 | 4.3954 |
| (0.312, −0.375, −0.25) | 1.9613 | 2.0263 | 2.0501 | 3.8450 | 4.1487 | 4.3651 |
| (0.312, −0.312, −0.25) | 1.9687 | 2.0289 | 2.0600 | 3.8461 | 4.1505 | 4.3511 |
| (0.188, 0.062, 0) | 1.9215 | 2.1201 | 2.2173 | 4.0886 | 4.3693 | 4.6762 |
| (0.062, −0.125, 0.5) | 1.9086 | 2.0826 | 2.2169 | 4.0900 | 4.3632 | 4.7093 |
| (0.125, 0, 0.5) | 1.9397 | 2.1966 | 2.2158 | 4.0130 | 4.3113 | 4.6262 |
| (0.062, 0.125, 0.5) | 1.9740 | 2.0943 | 2.2154 | 3.9749 | 4.2916 | 4.5639 |
| (0.188, 0.062, −0.25) | 1.9281 | 2.1131 | 2.2141 | 4.0921 | 4.3712 | 4.6827 |
| (0.125, −0.062, 0) | 1.9076 | 2.1593 | 2.2140 | 4.0868 | 4.3768 | 4.7086 |
| (0, 0.125, 0.25) | 1.9530 | 2.1150 | 2.2137 | 3.9952 | 4.3397 | 4.5942 |
| (0.125, −0.062, 0.5) | 1.8928 | 2.1435 | 2.2124 | 4.0959 | 4.3597 | 4.7134 |
| (0.375, −0.312, −0.25) | 1.9693 | 2.0172 | 2.0523 | 3.8523 | 4.1401 | 4.3457 |
| (0.312, −0.375, 0.5) | 1.9601 | 2.0101 | 2.0649 | 3.8531 | 4.1425 | 4.3866 |
| (0.062, −0.125, −0.25) | 1.9138 | 2.0894 | 2.2094 | 4.0859 | 4.3757 | 4.7044 |
| (0.375, −0.375, 0) | 1.9589 | 2.0059 | 2.0368 | 3.8549 | 4.1749 | 4.3771 |
| (0.25, −0.375, 0.25) | 1.9435 | 1.9923 | 2.0950 | 3.8550 | 4.1715 | 4.4087 |
| (0.312, −0.312, 0.5) | 1.9660 | 2.0137 | 2.0715 | 3.8558 | 4.1465 | 4.3699 |
| (0.062, 0.125, 0.25) | 1.9853 | 2.1009 | 2.2081 | 3.9579 | 4.3197 | 4.5381 |
| (0.125, 0.125, 0.5) | 1.9900 | 2.0409 | 2.2079 | 4.0139 | 4.3161 | 4.5848 |
| (0.188, 0.062, 0.25) | 1.9057 | 2.1210 | 2.2075 | 4.0999 | 4.3532 | 4.6691 |
| (0.375, −0.25, 0) | 1.9894 | 2.0264 | 2.0479 | 3.8583 | 4.1781 | 4.3149 |
| (0.188, 0.125, −0.25) | 1.9616 | 2.0279 | 2.2049 | 4.0905 | 4.3720 | 4.6633 |
| (0.375, −0.375, 0.25) | 1.9537 | 2.0079 | 2.0365 | 3.8594 | 4.1687 | 4.3921 |
| (0.125, −0.062, −0.25) | 1.9007 | 2.1510 | 2.2046 | 4.0906 | 4.3720 | 4.7183 |
| (0.375, −0.312, 0.5) | 1.9613 | 2.0143 | 2.0574 | 3.8596 | 4.1327 | 4.3697 |
| (0.188, 0.062, 0.5) | 1.9130 | 2.1142 | 2.2043 | 4.1033 | 4.3554 | 4.6753 |
| (0.188, 0.125, 0) | 1.9647 | 2.0313 | 2.2042 | 4.0859 | 4.3735 | 4.6543 |
| (0.125, 0.125, 0.25) | 2.0019 | 2.0411 | 2.2034 | 4.0017 | 4.3321 | 4.5667 |
| (0.25, −0.375, −0.25) | 1.9321 | 2.0137 | 2.0802 | 3.8609 | 4.1664 | 4.3934 |
| (0.375, −0.25, 0.25) | 1.9830 | 2.0190 | 2.0566 | 3.8620 | 4.1749 | 4.3338 |
| (0.125, −0.125, 0) | 1.8876 | 2.0650 | 2.1951 | 4.1796 | 4.3985 | 4.7891 |
| (0, 0.188, −0.25) | 1.8944 | 2.0298 | 2.1951 | 4.1307 | 4.3884 | 4.7062 |
| (0.125, −0.125, 0.5) | 1.8737 | 2.0508 | 2.1943 | 4.1761 | 4.3907 | 4.7897 |
| (0, 0.188, 0) | 1.9008 | 2.0323 | 2.1927 | 4.1276 | 4.4028 | 4.6911 |
| (0.25, −0.375, 0.5) | 1.9387 | 2.0084 | 2.0793 | 3.8732 | 4.1619 | 4.4063 |
| (0.188, 0.125, 0.25) | 1.9423 | 2.0305 | 2.1896 | 4.0974 | 4.3592 | 4.6472 |
| (0.375, −0.375, −0.25) | 1.9471 | 2.0015 | 2.0454 | 3.8747 | 4.1502 | 4.3937 |
| (0.25, −0.312, 0) | 1.9322 | 1.9820 | 2.1064 | 3.8771 | 4.2039 | 4.4356 |
| (0.188, 0, 0) | 1.8753 | 2.1623 | 2.1859 | 4.1428 | 4.3848 | 4.7294 |
| (0.375, −0.375, 0.5) | 1.9423 | 2.0023 | 2.0459 | 3.8797 | 4.1444 | 4.4117 |
| (0.188, 0, 0.25) | 1.8677 | 2.1636 | 2.1831 | 4.1500 | 4.3704 | 4.7202 |
| (0.25, −0.438, 0) | 1.9209 | 1.9936 | 2.0742 | 3.8814 | 4.1930 | 4.4084 |
| (0.375, −0.25, −0.25) | 1.9779 | 2.0189 | 2.0497 | 3.8842 | 4.1491 | 4.3287 |
| (0.312, −0.25, 0) | 1.9679 | 1.9953 | 2.0816 | 3.8847 | 4.1990 | 4.3883 |
| (0, 0.188, 0.5) | 1.8884 | 2.0255 | 2.1793 | 4.1296 | 4.3850 | 4.7095 |
| (0.188, 0, −0.25) | 1.8781 | 2.1534 | 2.1793 | 4.1442 | 4.3869 | 4.7352 |
| (0.438, −0.312, 0) | 1.9438 | 1.9893 | 2.0479 | 3.8850 | 4.1999 | 4.3835 |
| (0.25, 0.125, 0) | 1.8921 | 2.0231 | 2.1768 | 4.1822 | 4.3865 | 4.7233 |

BoltzTraP2 returned 2.2781 eV for the valence band's top and 3.7860 eV for the conduction band's bottom. Their difference is a gap of 1.508 eV, against 1.514 eV in the run that relaxed the cell, which had rVV10 and other settings. A semilocal gap is too narrow, and a hybrid functional widens it by mixing in exact exchange. In separate runs in our DFT code, the dielectric-dependent hybrid of r²SCAN made this state's gap 0.811 eV wider than r²SCAN did, so for transport the two sides were moved that much further apart. That matters only for carriers that heat excites across it, and leaves the masses as they are.

A series can swing between its points, so 32 further k-points beside the edges were calculated and kept out of the fit:

| k | V1 calculated | V1 fitted | C1 calculated | C1 fitted |
| --- | --- | --- | --- | --- |
| (−0.009, −0.014, 0.014) | 2.2616 | 2.2590 | 3.7888 | 3.7888 |
| (−0.007, 0.008, −0.079) | 2.2584 | 2.2564 | 3.7915 | 3.7915 |
| (0.024, −0.012, −0.048) | 2.2553 | 2.2552 | 3.8033 | 3.8033 |
| (0.044, 0.073, −0.205) | 2.2705 | 2.2714 | 3.8653 | 3.8654 |
| (−0.009, −0.014, −0.486) | 2.2500 | 2.2483 | 3.8421 | 3.8421 |
| (−0.007, 0.008, 0.421) | 2.2460 | 2.2462 | 3.8387 | 3.8387 |
| (0.024, −0.012, 0.452) | 2.2501 | 2.2481 | 3.8519 | 3.8520 |
| (0.044, 0.073, 0.295) | 2.2469 | 2.2474 | 3.8751 | 3.8750 |
| (−0.009, 0.111, 0.014) | 2.2412 | 2.2413 | 3.9621 | 3.9620 |
| (−0.007, 0.133, −0.079) | 2.2325 | 2.2328 | 4.0135 | 4.0135 |
| (0.024, 0.114, −0.048) | 2.2453 | 2.2450 | 3.9350 | 3.9350 |
| (0.044, 0.198, −0.205) | 2.1782 | 2.1774 | 4.1118 | 4.1117 |
| (−0.009, 0.111, −0.486) | 2.2329 | 2.2330 | 3.9882 | 3.9881 |
| (−0.007, 0.133, 0.421) | 2.2107 | 2.2110 | 4.0289 | 4.0289 |
| (0.024, 0.114, 0.452) | 2.2249 | 2.2246 | 3.9633 | 3.9633 |
| (0.044, 0.198, 0.295) | 2.1545 | 2.1527 | 4.1085 | 4.1084 |
| (0.116, −0.014, 0.014) | 2.2228 | 2.2267 | 3.9871 | 3.9870 |
| (0.119, 0.008, −0.079) | 2.2344 | 2.2321 | 3.9662 | 3.9662 |
| (0.149, −0.012, −0.048) | 2.2023 | 2.2077 | 4.0654 | 4.0652 |
| (0.169, 0.073, −0.205) | 2.2281 | 2.2278 | 4.0476 | 4.0475 |
| (0.241, −0.389, 0.014) | 2.0974 | 2.0975 | 3.8511 | 3.8511 |
| (0.244, −0.367, −0.079) | 2.0973 | 2.0970 | 3.8519 | 3.8520 |
| (0.274, −0.387, −0.048) | 2.0756 | 2.0747 | 3.8368 | 3.8368 |
| (0.294, −0.302, −0.205) | 2.0730 | 2.0723 | 3.8580 | 3.8580 |
| (0.366, −0.389, 0.014) | 2.0333 | 2.0330 | 3.8611 | 3.8612 |
| (0.369, −0.367, −0.079) | 2.0413 | 2.0407 | 3.8486 | 3.8489 |
| (0.399, −0.387, −0.048) | 2.0352 | 2.0353 | 3.8899 | 3.8904 |
| (0.419, −0.302, −0.205) | 2.0495 | 2.0500 | 3.8827 | 3.8831 |
| (0.366, −0.264, 0.014) | 2.0506 | 2.0500 | 3.8447 | 3.8447 |
| (0.369, −0.242, −0.079) | 2.0485 | 2.0492 | 3.8722 | 3.8727 |
| (0.399, −0.262, −0.048) | 2.0489 | 2.0475 | 3.8612 | 3.8616 |
| (0.419, −0.177, −0.205) | 2.0544 | 2.0542 | 3.9639 | 3.9645 |

Over all the bands, weighted by how near each level is to its edge, the root mean square miss is 1.5 meV. The series overshoots the calculated edges by 6 meV at most.

### Valleys and band edges

A valley is a minimum of a band's distance from the gap. Minima with a barrier of under 15 meV between them count as one valley, which is placed at a point of symmetry if it holds one, and its depth is that of its lowest point. These lie within 0.3 eV of their edge. Copies are those that symmetry makes, less any that are joined in that way, and more copies or bands hold more carriers at the same energy.

| Carriers | k | Depth (eV) | Copies | Bands |
| --- | --- | --- | --- | --- |
| holes | (−0.014, −0.05, 0.125) | 0.000 | 2 | 1 |
| holes | (0, 0, 0) | 0.216 | 1 | 1 |
| holes | (0.375, −0.267, 0.042) | 0.287 | 2 | 1 |
| electrons | (0, 0, 0) | 0.000 | 1 | 1 |
| electrons | (0.333, −0.333, 0.083) | 0.027 | 2 | 1 |

The highest valence band is 0.28 eV wide among the calculated points, and the lowest conduction band 0.52 eV.

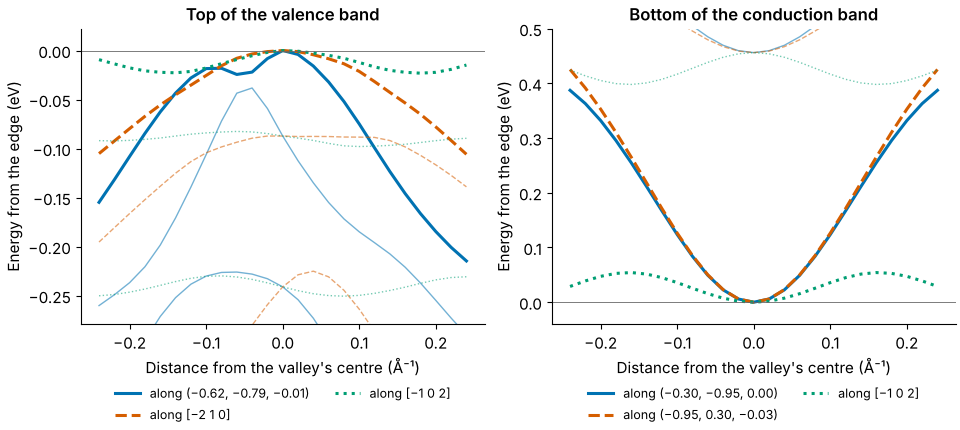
The interpolated bands of Si3SnHgSe9 (F2) near each edge, in r²SCAN, along the three principal axes of that side's conductivity. Thick lines are the band at the edge, and thin ones any of the next three that come into view. The two panels have their own scales.

The band at the holes' edge, in eV from that edge, through k = (−0.014, −0.05, 0.125):

| Distance (Å⁻¹) | Along (−0.62, −0.79, −0.01) | Along [−2 1 0] | Along [−1 0 2] |
| --- | --- | --- | --- |
| −0.24 | −0.1548 | −0.1051 | −0.0093 |
| −0.22 | −0.1318 | −0.0923 | −0.0136 |
| −0.20 | −0.1080 | −0.0796 | −0.0177 |
| −0.18 | −0.0845 | −0.0671 | −0.0207 |
| −0.16 | −0.0626 | −0.0555 | −0.0222 |
| −0.14 | −0.0434 | −0.0451 | −0.0227 |
| −0.12 | −0.0280 | −0.0353 | −0.0213 |
| −0.10 | −0.0184 | −0.0254 | −0.0178 |
| −0.08 | −0.0181 | −0.0155 | −0.0134 |
| −0.06 | −0.0244 | −0.0079 | −0.0092 |
| −0.04 | −0.0220 | −0.0035 | −0.0053 |
| −0.02 | −0.0082 | −0.0011 | −0.0019 |
| 0.00 | 0.0000 | 0.0000 | 0.0000 |
| 0.02 | −0.0040 | −0.0011 | −0.0007 |
| 0.04 | −0.0158 | −0.0043 | −0.0026 |
| 0.06 | −0.0321 | −0.0084 | −0.0049 |
| 0.08 | −0.0520 | −0.0135 | −0.0079 |
| 0.10 | −0.0749 | −0.0213 | −0.0122 |
| 0.12 | −0.0993 | −0.0317 | −0.0167 |
| 0.14 | −0.1234 | −0.0427 | −0.0202 |
| 0.16 | −0.1459 | −0.0535 | −0.0222 |
| 0.18 | −0.1663 | −0.0650 | −0.0231 |
| 0.20 | −0.1846 | −0.0779 | −0.0222 |
| 0.22 | −0.2007 | −0.0917 | −0.0192 |
| 0.24 | −0.2146 | −0.1058 | −0.0148 |

Its rise is its mean move away from the gap at ±0.04 Å⁻¹, and a parabola has m/mₑ = 3.81 eV Å² × k² over that rise. These masses are the fitted series' at this one point, and the next section's average over all the warm carriers.

| Along | Rise (meV) | Mass (mₑ) |
| --- | --- | --- |
| (−0.62, −0.79, −0.01) | 18.90 | 0.32 |
| [−2 1 0] | 3.90 | 1.6 |
| [−1 0 2] | 3.95 | 1.5 |

The band at the electrons' edge, in eV from that edge, through k = (0, 0, 0):

| Distance (Å⁻¹) | Along (−0.30, −0.95, 0.00) | Along (−0.95, 0.30, −0.03) | Along [−1 0 2] |
| --- | --- | --- | --- |
| −0.24 | 0.3873 | 0.4254 | 0.0288 |
| −0.22 | 0.3630 | 0.3915 | 0.0389 |
| −0.20 | 0.3320 | 0.3528 | 0.0473 |
| −0.18 | 0.2955 | 0.3103 | 0.0527 |
| −0.16 | 0.2548 | 0.2650 | 0.0542 |
| −0.14 | 0.2114 | 0.2182 | 0.0514 |
| −0.12 | 0.1670 | 0.1713 | 0.0449 |
| −0.10 | 0.1237 | 0.1263 | 0.0358 |
| −0.08 | 0.0837 | 0.0851 | 0.0255 |
| −0.06 | 0.0492 | 0.0500 | 0.0156 |
| −0.04 | 0.0226 | 0.0230 | 0.0074 |
| −0.02 | 0.0058 | 0.0059 | 0.0019 |
| 0.00 | 0.0000 | 0.0000 | 0.0000 |
| 0.02 | 0.0058 | 0.0059 | 0.0019 |
| 0.04 | 0.0226 | 0.0230 | 0.0074 |
| 0.06 | 0.0492 | 0.0500 | 0.0156 |
| 0.08 | 0.0837 | 0.0851 | 0.0255 |
| 0.10 | 0.1237 | 0.1263 | 0.0358 |
| 0.12 | 0.1670 | 0.1713 | 0.0449 |
| 0.14 | 0.2114 | 0.2182 | 0.0514 |
| 0.16 | 0.2548 | 0.2650 | 0.0542 |
| 0.18 | 0.2955 | 0.3103 | 0.0527 |
| 0.20 | 0.3320 | 0.3528 | 0.0473 |
| 0.22 | 0.3630 | 0.3915 | 0.0389 |
| 0.24 | 0.3873 | 0.4254 | 0.0288 |

Its rises and masses are found in the same way.

| Along | Rise (meV) | Mass (mₑ) |
| --- | --- | --- |
| (−0.30, −0.95, 0.00) | 22.60 | 0.27 |
| (−0.95, 0.30, −0.03) | 23.00 | 0.27 |
| [−1 0 2] | 7.40 | 0.82 |

### Effective masses

The mass that counts for conduction averages over every valley and band that the carriers occupy. With one time τ between collisions, σ = ne²τ/m, so the calculated σ/τ and n give the tensor 1/m without any knowledge of τ.

For holes at 300 K, BoltzTraP2 returned these densities and conductivities, with σ/τ in 10¹⁶ S/(m s):

| Fermi level into the band (eV) | Holes per cm³ | xx | xy | xz | yy | yz | zz |
| --- | --- | --- | --- | --- | --- | --- | --- |
| −0.230 | 1.04×10¹⁶ | 0.0242 | 0.0153 | 0.0004 | 0.0318 | 0.0004 | 0.0027 |
| −0.210 | 2.25×10¹⁶ | 0.0524 | 0.0332 | 0.0009 | 0.0688 | 0.0008 | 0.0059 |
| −0.190 | 4.89×10¹⁶ | 0.1135 | 0.0720 | 0.0020 | 0.1492 | 0.0017 | 0.0128 |
| −0.170 | 1.06×10¹⁷ | 0.2460 | 0.1561 | 0.0042 | 0.3233 | 0.0038 | 0.0277 |
| −0.150 | 2.29×10¹⁷ | 0.5329 | 0.3381 | 0.0092 | 0.7003 | 0.0081 | 0.0601 |
| −0.130 | 4.97×10¹⁷ | 1.1536 | 0.7318 | 0.0199 | 1.5157 | 0.0176 | 0.1299 |
| −0.110 | 1.07×10¹⁸ | 2.4936 | 1.5814 | 0.0429 | 3.2751 | 0.0378 | 0.2802 |
| −0.090 | 2.32×10¹⁸ | 5.3725 | 3.4051 | 0.0919 | 7.0514 | 0.0808 | 0.6008 |
| −0.070 | 4.97×10¹⁸ | 11.4962 | 7.2773 | 0.1946 | 15.0666 | 0.1699 | 1.2733 |
| −0.050 | 1.05×10¹⁹ | 24.2578 | 15.3179 | 0.4012 | 31.6961 | 0.3452 | 2.6330 |
| −0.030 | 2.18×10¹⁹ | 49.8186 | 31.3179 | 0.7864 | 64.7202 | 0.6553 | 5.1949 |
| −0.010 | 4.34×10¹⁹ | 97.5951 | 60.9281 | 1.4104 | 125.5330 | 1.0983 | 9.4553 |
| +0.010 | 8.11×10¹⁹ | 178.1700 | 110.3020 | 2.2188 | 225.8340 | 1.4995 | 15.3266 |

Between those rows, the 1.0×10¹⁷ holes per cm³ of a net doping of 10¹⁷ have this σ/τ, in the same unit:

```
    0.2323     0.1474     0.0040
    0.1474     0.3053     0.0035
    0.0040     0.0035     0.0262
```

Dividing by ne²/mₑ = 0.2818, also in that unit, gives 1/m in 1/mₑ:

```
    0.824     0.523     0.014
    0.523     1.083     0.013
    0.014     0.013     0.093
```

Its principal masses are 0.67 along (0.62, 0.79, 0.01), 2.4 along [2 −1 0] and 11 along [−1 0 2]. The conductivity mass of grains side by side is their harmonic mean, 1.50 mₑ. The Fermi level lies 0.171 eV from the edge, inside the gap, where one parabolic band of free electrons would hold 3.30×10¹⁶ per cm³. The density-of-states mass is therefore (1.00×10¹⁷/3.30×10¹⁶)^(2/3) = 2.09 mₑ.

With four different tenths of the k-points left out of the fit, though never the two at the edges, the conductivity mass is 1.475, 1.514, 1.508 and 1.505. Its largest change, 0.024 mₑ, is taken as the error from the sampling.

For electrons at 300 K, BoltzTraP2 returned these densities and conductivities, with σ/τ in 10¹⁶ S/(m s):

| Fermi level into the band (eV) | Electrons per cm³ | xx | xy | xz | yy | yz | zz |
| --- | --- | --- | --- | --- | --- | --- | --- |
| −0.189 | 1.43×10¹⁶ | 0.0835 | 0.0020 | 0.0016 | 0.0891 | −0.0007 | 0.0136 |
| −0.169 | 3.10×10¹⁶ | 0.1810 | 0.0043 | 0.0035 | 0.1932 | −0.0015 | 0.0294 |
| −0.149 | 6.72×10¹⁶ | 0.3922 | 0.0093 | 0.0076 | 0.4186 | −0.0033 | 0.0636 |
| −0.129 | 1.46×10¹⁷ | 0.8494 | 0.0202 | 0.0164 | 0.9067 | −0.0071 | 0.1378 |
| −0.109 | 3.15×10¹⁷ | 1.8375 | 0.0437 | 0.0355 | 1.9616 | −0.0153 | 0.2977 |
| −0.089 | 6.81×10¹⁷ | 3.9665 | 0.0945 | 0.0764 | 4.2351 | −0.0329 | 0.6411 |
| −0.069 | 1.47×10¹⁸ | 8.5217 | 0.2036 | 0.1632 | 9.1017 | −0.0705 | 1.3706 |
| −0.049 | 3.13×10¹⁸ | 18.1312 | 0.4360 | 0.3427 | 19.3787 | −0.1490 | 2.8861 |
| −0.029 | 6.59×10¹⁸ | 37.8537 | 0.9213 | 0.6969 | 40.5118 | −0.3067 | 5.8999 |
| −0.009 | 1.35×10¹⁹ | 76.4092 | 1.8968 | 1.3397 | 81.9636 | −0.6026 | 11.4370 |
| +0.011 | 2.65×10¹⁹ | 146.3050 | 3.7301 | 2.3638 | 157.4770 | −1.1026 | 20.3852 |
| +0.031 | 4.88×10¹⁹ | 260.8720 | 6.8337 | 3.7362 | 281.9380 | −1.8404 | 32.4159 |
| +0.051 | 8.31×10¹⁹ | 427.8070 | 11.4142 | 5.2490 | 464.1530 | −2.7858 | 45.1858 |

Between those rows, the 1.0×10¹⁷ electrons per cm³ of a net doping of 10¹⁷ have this σ/τ, in the same unit:

```
    0.5837     0.0139     0.0113
    0.0139     0.6231    -0.0049
    0.0113    -0.0049     0.0947
```

Dividing by ne²/mₑ = 0.2818, also in that unit, gives 1/m in 1/mₑ:

```
    2.071     0.049     0.040
    0.049     2.211    -0.017
    0.040    -0.017     0.336
```

Its principal masses are 0.45 along (0.30, 0.95, 0.00), 0.49 along (0.95, −0.30, 0.03) and 3.0 along [−1 0 2]. The conductivity mass of grains side by side is their harmonic mean, 0.650 mₑ. The Fermi level lies 0.139 eV from the edge, inside the gap, where one parabolic band of free electrons would hold 1.17×10¹⁷ per cm³. The density-of-states mass is therefore (1.00×10¹⁷/1.17×10¹⁷)^(2/3) = 0.898 mₑ.

With four different tenths of the k-points left out of the fit, though never the two at the edges, the conductivity mass is 0.6496, 0.6494, 0.6495 and 0.6493. Its largest change, 2.0×10⁻⁴ mₑ, is taken as the error from the sampling. BoltzTraP2's four fits and sums, for both carriers, took 27 s on 4 CPUs (AMD EPYC).

Hotter carriers reach further from the edge, where a band is no longer a parabola and other valleys begin:

| Carriers | T (K) | Lightest | Middle | Heaviest | Conductivity mass | Density-of-states mass |
| --- | --- | --- | --- | --- | --- | --- |
| holes | 300 | 0.670 | 2.41 | 10.8 | 1.50 | 2.09 |
| holes | 600 | 1.06 | 3.40 | 26.1 | 2.36 | 2.38 |
| holes | 900 | 1.62 | 4.49 | over 30 | 3.47 | 2.62 |
| electrons | 300 | 0.449 | 0.486 | 2.99 | 0.650 | 0.898 |
| electrons | 600 | 0.569 | 0.622 | 6.97 | 0.855 | 1.17 |
| electrons | 900 | 0.716 | 0.772 | 12.1 | 1.08 | 1.29 |

### The undoped crystal

A band holds carriers as N = 2(m kT/2πħ²)^(3/2) levels at its edge would, with m the density-of-states mass above. Heat then excites nᵢ = √(N_c N_v) exp(−E_g/2kT) of each kind. The gap is 1.508 + 0.811 = 2.319 eV, with the correction from the dielectric-dependent hybrid of r²SCAN, and is kept at its value for atoms at rest. Hybrids differ in how much exact exchange they mix in, and so in the gap. In the calculation of this polymorph's optics, HSE06 widens it by 2.031 − 1.505 = 0.526 eV. That would multiply nᵢ at 300 K by exp((0.811 − 0.526) eV/2kT), which is about 250, and shows how uncertain nᵢ is.

| T (K) | N_c (per cm³) | N_v (per cm³) | E_g/2kT | nᵢ (per cm³) | Fermi level above the valence top (eV) |
| --- | --- | --- | --- | --- | --- |
| 300 | 2.14×10¹⁹ | 7.60×10¹⁹ | 44.85 | 1.34 | 1.176 |
| 600 | 8.93×10¹⁹ | 2.61×10²⁰ | 22.43 | 2.78×10¹⁰ | 1.187 |
| 900 | 1.92×10²⁰ | 5.53×10²⁰ | 14.95 | 1.05×10¹⁴ | 1.201 |

### The Hall effect

With one kind of carrier alone, a Hall measurement gives n/r in place of the carriers' density n. With one time between collisions, the factor r is 1 for a single parabolic band, and departs from it where bands are warped or where light and heavy carriers conduct together. The sums were taken on a mesh of 99×99×25. For each carrier, S is the sum of v²(−∂f/∂E) along an axis, in 1/mₑ, and A is that of the slopes times the band's curvature in the plane of two axes, in 1/mₑ². For a field along axis 3, r₃ = A₁₂/(S₁S₂), and likewise for the others. None is given where the carriers would have to move along an axis with a mass over 3, since they would hop. A time that changes with energy would raise r. The fit and these sums took 25 s on 16 CPUs (Intel Xeon @ 2.80GHz).

For holes, axes 1, 2 and 3 lie along (−0.62, −0.79, −0.01), [−2 1 0] and [−1 0 2].

| T (K) | Per cm³ | S₁ | S₂ | S₃ | A₂₃ | A₁₃ | A₁₂ | r₃ |
| --- | --- | --- | --- | --- | --- | --- | --- | --- |
| 300 | 10¹⁷ | 1.493 | 0.4150 | 0.09267 | 0.04174 | 0.1654 | 0.6032 | 0.97 |
| 300 | 10¹⁹ | 1.475 | 0.4119 | 0.08870 | 0.03946 | 0.1545 | 0.5890 | 0.97 |
| 300 | 10²⁰ | 1.358 | 0.3853 | 0.06274 | 0.02470 | 0.08933 | 0.4891 | 0.94 |
| 600 | 10¹⁷ | 0.9407 | 0.2947 | 0.03843 | 0.01361 | 0.04548 | 0.2829 | 1.02 |
| 600 | 10¹⁹ | 0.9346 | 0.2934 | 0.03784 | 0.01331 | 0.04418 | 0.2794 | 1.02 |
| 600 | 10²⁰ | 0.8823 | 0.2819 | 0.03322 | 0.01096 | 0.03433 | 0.2502 | 1.01 |
| 900 | 10¹⁷ | 0.6184 | 0.2229 | 0.02325 | 0.006923 | 0.01868 | 0.1538 | 1.12 |
| 900 | 10¹⁹ | 0.6155 | 0.2223 | 0.02309 | 0.006848 | 0.01837 | 0.1526 | 1.12 |
| 900 | 10²⁰ | 0.5907 | 0.2168 | 0.02174 | 0.006231 | 0.01586 | 0.1418 | 1.11 |

For electrons, axes 1, 2 and 3 lie along (−0.30, −0.95, 0.00), (−0.95, 0.30, −0.03) and [−1 0 2].

| T (K) | Per cm³ | S₁ | S₂ | S₃ | A₂₃ | A₁₃ | A₁₂ | r₁ | r₂ | r₃ |
| --- | --- | --- | --- | --- | --- | --- | --- | --- | --- | --- |
| 300 | 10¹⁷ | 2.227 | 2.058 | 0.3350 | 0.8580 | 0.8926 | 5.179 | 1.24 | 1.20 | 1.13 |
| 300 | 10¹⁹ | 2.182 | 2.008 | 0.3079 | 0.7645 | 0.7987 | 4.931 | 1.24 | 1.19 | 1.13 |
| 300 | 10²⁰ | 1.967 | 1.785 | 0.1760 | 0.3775 | 0.3989 | 3.852 | 1.20 | 1.15 | 1.10 |
| 600 | 10¹⁷ | 1.756 | 1.609 | 0.1436 | 0.3198 | 0.3300 | 3.159 | 1.39 | 1.31 | 1.12 |
| 600 | 10¹⁹ | 1.744 | 1.597 | 0.1387 | 0.3060 | 0.3155 | 3.107 | 1.38 | 1.30 | 1.12 |
| 600 | 10²⁰ | 1.645 | 1.506 | 0.1041 | 0.2146 | 0.2186 | 2.709 | 1.37 | 1.28 | 1.09 |
| 900 | 10¹⁷ | 1.395 | 1.297 | 0.08324 | 0.1694 | 0.1670 | 2.071 | 1.57 | 1.44 | 1.15 |
| 900 | 10¹⁹ | 1.387 | 1.290 | 0.08157 | 0.1651 | 0.1624 | 2.046 | 1.57 | 1.44 | 1.14 |
| 900 | 10²⁰ | 1.320 | 1.231 | 0.06866 | 0.1328 | 0.1275 | 1.831 | 1.58 | 1.41 | 1.13 |

### Limits

A mass's error bar is its largest change when a tenth of the k-points is left out of the fit. That covers the sampling alone, and not the functional or the model. Along [−1 0 2] the holes' mass is over 3, so their motion that way would be by hopping, and band transport's values along it aren't to be believed. Spin–orbit coupling is left out of F2-1, though heavy elements make up much of a band edge in the run that relaxed the cell, so that side's mass is uncertain. No Boltzmann mobility is given. It would need the static permittivity and the elastic constants of this cell from DFT. Whether the crystal can be doped is a question for its defects.

## Thermoelectric transport in Si3SnHgSe9 (F2)

The bands are VASP's, in r²SCAN, with a Hubbard U where the polymorph has one.

The values are those of one ordering, F2-1, which stands for 92% of the polymorph at 300 K. The other orderings are left out, and so is the scattering by disorder. The bands, and any rates of scattering, are those of the calculation of the carriers.

### From the bands alone

The Seebeck coefficient S is the mean entropy that a carrier takes with it, over its charge. It depends on how the time between collisions changes with energy, and not on its size, so with few carriers, all of one kind, the bands nearly settle it. Rigid bands are filled to each doping. Two simple models show how much it hangs on the scattering: one time for all carriers, and a rate in proportion to the density of states, as sound waves give. σ/τ is the conductivity for each second of that one time. A mean S is tr(σS)/tr σ, in which each direction counts by its conductivity, so off-diagonal terms can put it outside the three entries shown. The second model's rate can turn the sign of S, which is that model's doing and no prediction. Where heat excites about as many carriers as the doping gives, electrons and holes cancel in S, which then hangs on the gap and on the ratio of their times.

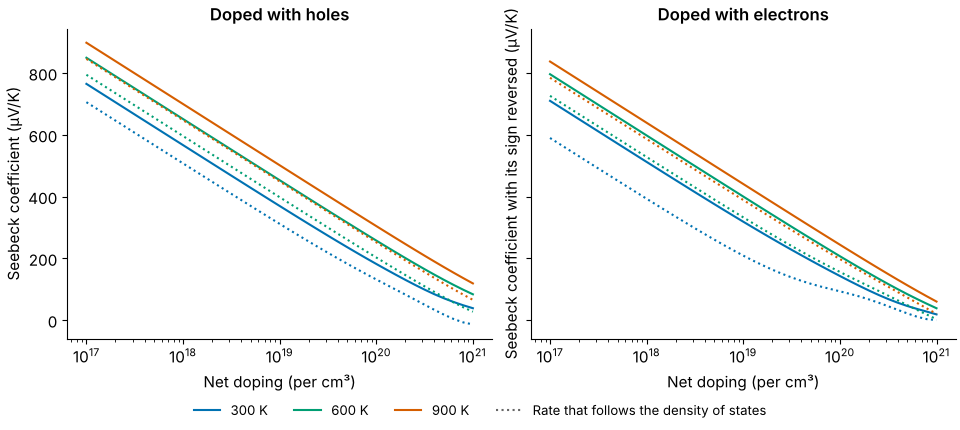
The Seebeck coefficient of Si3SnHgSe9 (F2) from its bands alone, for grains side by side. Solid lines give every carrier the same time between collisions, and dotted ones a rate of scattering in proportion to the density of states.

With holes, BoltzTraP2's sums give the following, with S in μV/K:

| T (K) | Net doping per cm³ | Fermi level into the band (eV) | S xx | S yy | S zz | Mean S | Mean S in the second model | σ/τ (S/(m s)) |
| --- | --- | --- | --- | --- | --- | --- | --- | --- |
| 300 | 10¹⁷ | −0.171 | +780 | +761 | +702 | +765 | +706 | 1.88×10¹⁵ |
| 300 | 3×10¹⁷ | −0.143 | +685 | +667 | +607 | +670 | +611 | 5.64×10¹⁵ |
| 300 | 10¹⁸ | −0.112 | +581 | +563 | +504 | +567 | +507 | 1.88×10¹⁶ |
| 300 | 3×10¹⁸ | −0.083 | +487 | +469 | +409 | +472 | +413 | 5.62×10¹⁶ |
| 300 | 10¹⁹ | −0.051 | +384 | +366 | +307 | +370 | +312 | 1.86×10¹⁷ |
| 300 | 3×10¹⁹ | −0.021 | +291 | +274 | +214 | +278 | +222 | 5.44×10¹⁷ |
| 300 | 10²⁰ | +0.017 | +194 | +178 | +121 | +182 | +132 | 1.70×10¹⁸ |
| 300 | 3×10²⁰ | +0.064 | +114 | +99 | +60 | +102 | +54 | 4.35×10¹⁸ |
| 300 | 10²¹ | +0.139 | +43 | +47 | +47 | +38 | −14 | 8.83×10¹⁸ |
| 600 | 10¹⁷ | −0.407 | +860 | +854 | +811 | +849 | +794 | 1.20×10¹⁵ |
| 600 | 3×10¹⁷ | −0.350 | +765 | +759 | +716 | +755 | +700 | 3.59×10¹⁵ |
| 600 | 10¹⁸ | −0.288 | +662 | +656 | +613 | +651 | +596 | 1.20×10¹⁶ |
| 600 | 3×10¹⁸ | −0.231 | +567 | +561 | +518 | +556 | +501 | 3.58×10¹⁶ |
| 600 | 10¹⁹ | −0.168 | +464 | +458 | +415 | +453 | +398 | 1.19×10¹⁷ |
| 600 | 3×10¹⁹ | −0.110 | +369 | +364 | +322 | +359 | +304 | 3.52×10¹⁷ |
| 600 | 10²⁰ | −0.044 | +267 | +263 | +225 | +258 | +203 | 1.12×10¹⁸ |
| 600 | 3×10²⁰ | +0.023 | +177 | +177 | +147 | +169 | +114 | 3.01×10¹⁸ |
| 600 | 10²¹ | +0.116 | +86 | +98 | +92 | +84 | +27 | 7.11×10¹⁸ |
| 900 | 10¹⁷ | −0.668 | +906 | +907 | +889 | +898 | +846 | 8.12×10¹⁴ |
| 900 | 3×10¹⁷ | −0.583 | +812 | +812 | +794 | +803 | +751 | 2.44×10¹⁵ |
| 900 | 10¹⁸ | −0.490 | +708 | +709 | +690 | +700 | +647 | 8.12×10¹⁵ |
| 900 | 3×10¹⁸ | −0.405 | +613 | +614 | +596 | +605 | +553 | 2.43×10¹⁶ |
| 900 | 10¹⁹ | −0.311 | +510 | +511 | +492 | +501 | +449 | 8.09×10¹⁶ |
| 900 | 3×10¹⁹ | −0.225 | +415 | +416 | +399 | +407 | +355 | 2.41×10¹⁷ |
| 900 | 10²⁰ | −0.129 | +312 | +314 | +299 | +304 | +252 | 7.79×10¹⁷ |
| 900 | 3×10²⁰ | −0.036 | +220 | +223 | +215 | +213 | +160 | 2.16×10¹⁸ |
| 900 | 10²¹ | +0.081 | +124 | +130 | +141 | +119 | +66 | 5.63×10¹⁸ |

With four different tenths of the k-points left out of the fit, the mean S at 300 K and 10¹⁹ holes per cm³ is +367.2, +370.1, +370.4 and +370.3.

With electrons, BoltzTraP2's sums give the following, with S in μV/K:

| T (K) | Net doping per cm³ | Fermi level into the band (eV) | S xx | S yy | S zz | Mean S | Mean S in the second model | σ/τ (S/(m s)) |
| --- | --- | --- | --- | --- | --- | --- | --- | --- |
| 300 | 10¹⁷ | −0.139 | −714 | −717 | −644 | −710 | −590 | 4.34×10¹⁵ |
| 300 | 3×10¹⁷ | −0.110 | −619 | −622 | −550 | −615 | −495 | 1.30×10¹⁶ |
| 300 | 10¹⁸ | −0.079 | −516 | −519 | −446 | −512 | −393 | 4.33×10¹⁶ |
| 300 | 3×10¹⁸ | −0.050 | −422 | −425 | −352 | −419 | −301 | 1.29×10¹⁷ |
| 300 | 10¹⁹ | −0.017 | −322 | −325 | −251 | −319 | −209 | 4.22×10¹⁷ |
| 300 | 3×10¹⁹ | +0.015 | −235 | −237 | −162 | −232 | −141 | 1.22×10¹⁸ |
| 300 | 10²⁰ | +0.059 | −146 | −147 | −70 | −143 | −93 | 3.69×10¹⁸ |
| 300 | 3×10²⁰ | +0.123 | −73 | −72 | −5 | −71 | −48 | 9.39×10¹⁸ |
| 300 | 10²¹ | +0.259 | −21 | −16 | −14 | −18 | 0 | 2.02×10¹⁹ |
| 600 | 10¹⁷ | −0.351 | −800 | −799 | −724 | −796 | −726 | 3.30×10¹⁵ |
| 600 | 3×10¹⁷ | −0.294 | −705 | −704 | −629 | −702 | −632 | 9.88×10¹⁵ |
| 600 | 10¹⁸ | −0.232 | −601 | −601 | −526 | −598 | −528 | 3.29×10¹⁶ |
| 600 | 3×10¹⁸ | −0.175 | −507 | −506 | −431 | −503 | −434 | 9.86×10¹⁶ |
| 600 | 10¹⁹ | −0.112 | −404 | −403 | −328 | −400 | −333 | 3.27×10¹⁷ |
| 600 | 3×10¹⁹ | −0.052 | −310 | −309 | −234 | −307 | −244 | 9.65×10¹⁷ |
| 600 | 10²⁰ | +0.019 | −210 | −209 | −135 | −207 | −156 | 3.06×10¹⁸ |
| 600 | 3×10²⁰ | +0.103 | −124 | −121 | −57 | −121 | −83 | 8.08×10¹⁸ |
| 600 | 10²¹ | +0.245 | −42 | −34 | −49 | −38 | −3 | 1.79×10¹⁹ |
| 900 | 10¹⁷ | −0.586 | −841 | −837 | −779 | −837 | −785 | 2.61×10¹⁵ |
| 900 | 3×10¹⁷ | −0.501 | −746 | −743 | −684 | −743 | −690 | 7.82×10¹⁵ |
| 900 | 10¹⁸ | −0.407 | −643 | −639 | −581 | −639 | −586 | 2.61×10¹⁶ |
| 900 | 3×10¹⁸ | −0.322 | −548 | −544 | −486 | −544 | −492 | 7.81×10¹⁶ |
| 900 | 10¹⁹ | −0.228 | −444 | −441 | −383 | −441 | −389 | 2.59×10¹⁷ |
| 900 | 3×10¹⁹ | −0.141 | −350 | −346 | −289 | −346 | −296 | 7.68×10¹⁷ |
| 900 | 10²⁰ | −0.040 | −248 | −244 | −190 | −244 | −198 | 2.46×10¹⁸ |
| 900 | 3×10²⁰ | +0.066 | −157 | −152 | −110 | −153 | −112 | 6.61×10¹⁸ |
| 900 | 10²¹ | +0.222 | −65 | −55 | −71 | −60 | −20 | 1.52×10¹⁹ |

With four different tenths of the k-points left out of the fit, the mean S at 300 K and 10¹⁹ electrons per cm³ is −318.6, −318.6, −318.4 and −318.5.

### Limits

The error bar on a Seebeck coefficient from the bands alone is its largest change when a tenth of the k-points is left out of the fit. That covers the sampling alone, and not the functional or the model. Along [−1 0 2] the holes' mass is over 3, so their motion that way would be by hopping, and band transport's values along it aren't to be believed. Spin–orbit coupling is left out of F2-1, though heavy elements make up much of a band edge in the run that relaxed the cell, so that side's mass is uncertain. No power factor is given. It would need the static permittivity and the elastic constants of this cell from DFT. The bands are taken as rigid, and as they are at 0 K. Whether the crystal can be doped so far, or survives these temperatures, isn't decided here.
